# Simulated properties of Na4Li4In5Cu5P6, polymorph F1

The nominal charges in Na4Li4In5Cu5P6 are Na +1, Li +1, In +1, Cu +1 and P -3. A structure search gave the polymorphs and their orderings their names. “The learned potential” is the interatomic potential of that search. These logs supplement a report on the compound, whose other calculations supply the inputs that aren't derived here.

F1-1, one ordering of polymorph F1, as partly relaxed in r²SCAN+rVV10 with no U, in fractional coordinates:
Pm; a 14.294, b 4.014, c 15.028, α 90.0, β 91.0, γ 90.0
Na 1a 0.374 0.000 0.110
Na 1a 0.169 0.000 0.328
Na 1b 0.060 0.500 0.476
Na 1a 0.445 0.000 0.804
Na 1a 0.668 0.000 0.344
Na 1b 0.548 0.500 0.195
Na 1b 0.528 0.500 0.455
Na 1a 0.882 0.000 0.534
Li 1b 0.189 0.500 0.635
Li 1b 0.032 0.500 0.222
Li 1a 0.378 0.000 0.469
Li 1b 0.878 0.500 0.088
Li 1b 0.701 0.500 0.057
Li 1a 0.872 0.000 0.222
Li 1a 0.705 0.000 0.936
Li 1a 0.834 0.000 0.805
In 1b 0.549 0.500 0.944
In 1b 0.347 0.500 0.311
In 1b 0.994 0.500 0.869
In 1b 0.267 0.500 0.797
In 1b 0.979 0.500 0.685
In 1a 0.120 0.000 0.947
In 1b 0.855 0.500 0.364
In 1a 0.639 0.000 0.729
In 1b 0.774 0.500 0.654
In 1b 0.400 0.500 0.636
Cu 1a 0.295 0.000 0.924
Cu 1b 0.236 0.500 0.037
Cu 1a 0.154 0.000 0.129
Cu 1a 0.207 0.000 0.526
Cu 1a 0.156 0.000 0.760
Cu 1a 0.897 0.000 0.972
Cu 1b 0.055 0.500 0.051
Cu 1a 0.706 0.000 0.158
Cu 1a 0.671 0.000 0.543
Cu 1b 0.692 0.500 0.827
P 1a 0.988 0.000 0.104
P 1b 0.212 0.500 0.190
P 1a 0.458 0.000 0.315
P 1b 0.270 0.500 0.481
P 1a 0.082 0.000 0.623
P 1b 0.366 0.500 0.947
P 1a 0.585 0.000 0.057
P 1b 0.756 0.500 0.216
P 1a 0.969 0.000 0.364
P 1b 0.722 0.500 0.482
P 1a 0.513 0.000 0.598
P 1b 0.816 0.500 0.926
Na has 3 to 6 P at 2.80–3.36 Å; Li has 2 to 5 P at 2.44–3.07 Å; In has 1 to 4 P at 2.57–3.05 Å; Cu has 1 to 3 P at 2.27–2.42 Å; In–Cu contacts of 2.53–2.59 Å.
By those neighbours, the Na polyhedra share corners and edges with one another and form a three-dimensional network; the Li polyhedra share corners and edges with one another and form chains; the In polyhedra share corners with one another and form isolated groups and chains; the Cu polyhedra share corners with one another and form chains. All the bonds between cations and anions together form a three-dimensional network.

A calculation below may use another cell or other axes, or relax the structure again.

## Charges and bonding of Na4Li4In5Cu5P6 in polymorph F1

Values are for ordering F1-1 (Pm) alone. It stands for 100% of this polymorph's weight at 300 K, which includes any orderings that have no DFT of their own.

Bader's analysis divides space at the surfaces across which the electron density has no gradient, so that each nucleus has a basin. The basins were found in the density of all electrons, rebuilt from the projector-augmented waves, with the weights of Yu and Trinkle in critic2. The smooth valence density was then added up in them, since a grid can't resolve the cusps at the nuclei.

The cell has 48 atoms, and these vectors in Å, which fix the axes x, y and z and all fractional coordinates: a₁ = (0.0000, -4.0138, 0.0000); a₂ = (-14.2940, 0.0000, 0.0023); a₃ = (0.2513, 0.0000, -15.0260). The density is that of r²SCAN+rVV10 in VASP at 600 eV, on an 8×3×3 mesh of k-points, and is tabulated on a grid of 72×240×256 points.

```
       N       E                     dE             d eps       ncg     rms          rms(c)
DAV:   1    -0.512407488052E+03   -0.51241E+03   -0.13659E+01 20952   0.392E+01    0.152E+01
DAV:   2    -0.511848658371E+03    0.55883E+00   -0.12991E+01 19752   0.421E+01    0.966E+00
DAV:   3    -0.511376580354E+03    0.47208E+00   -0.30583E+00 20968   0.231E+01    0.387E+00
DAV:   4    -0.511392192820E+03   -0.15612E-01   -0.70391E-01 21200   0.794E+00    0.338E+00
DAV:   5    -0.511416161381E+03   -0.23969E-01   -0.24269E-01 23272   0.335E+00    0.299E+00
DAV:   6    -0.511425183765E+03   -0.90224E-02   -0.13709E-01 20312   0.401E+00    0.138E+00
DAV:   7    -0.511423863240E+03    0.13205E-02   -0.45005E-02 20288   0.274E+00    0.788E-01
DAV:   8    -0.511421809181E+03    0.20541E-02   -0.19897E-02 20392   0.173E+00    0.432E-01
DAV:   9    -0.511422417883E+03   -0.60870E-03   -0.83074E-03 21480   0.509E-01    0.342E-01
DAV:  10    -0.511422416643E+03    0.12404E-05   -0.16964E-03 18168   0.359E-01    0.334E-01
DAV:  11    -0.511422174592E+03    0.24205E-03   -0.44504E-04 17696   0.212E-01    0.206E-01
DAV:  12    -0.511421847444E+03    0.32715E-03   -0.30791E-04 14192   0.243E-01    0.128E-01
DAV:  13    -0.511421856979E+03   -0.95347E-05   -0.16191E-04 14984   0.134E-01    0.111E-01
DAV:  14    -0.511421862954E+03   -0.59743E-05   -0.35049E-05  9952   0.684E-02
   1 F= -.51142186E+03 E0= -.51141508E+03  d E =-.135581E-01
```

This is critic2's table, with the atoms in order of atomic number. Volumes are in bohr³, each of 0.14818 Å³. The last column has the valence electrons in each basin, and the columns cp, ncp and mult, which label the sites, aren't used. Nor are Pop and Lap, the sums of the whole density and its Laplacian, which the cusps spoil.

```
* Integrated atomic properties
# Integrable properties 1 to 4
# Id   cp   ncp   Name  Z   mult     Volume            Pop             Lap          electrons
  1    1    1      Li   3   --   2.26590973E+01  2.13945030E+00  2.34571802E+00  2.13981859E+00
  2    2    2      Li   3   --   2.74138987E+01  2.11759358E+00 -1.30371420E-01  2.11767120E+00
  3    3    3      Li   3   --   2.41993535E+01  2.13567026E+00 -4.42900706E-02  2.13514969E+00
  4    4    4      Li   3   --   2.31376426E+01  2.14024417E+00  2.11528974E-01  2.14063610E+00
  5    5    5      Li   3   --   2.22710036E+01  2.14719133E+00  2.79695522E-03  2.14727063E+00
  6    6    6      Li   3   --   2.26490091E+01  2.14379003E+00 -1.11870837E-01  2.14399695E+00
  7    7    7      Li   3   --   2.28859835E+01  2.14250418E+00  2.22963002E-01  2.14240120E+00
  8    8    8      Li   3   --   2.67574995E+01  2.12305756E+00  4.01841215E-02  2.12205883E+00
  9    9    9      Na   11  --   6.82183590E+01  1.03233772E+01  6.82480355E-01  6.16249738E+00
  10   10   10     Na   11  --   6.51348930E+01  1.02281700E+01  9.84027041E-01  6.18285033E+00
  11   11   11     Na   11  --   6.23717161E+01  1.02223811E+01  2.67595746E-02  6.18434636E+00
  12   12   12     Na   11  --   6.35818230E+01  1.03231847E+01  4.02009389E-02  6.18717333E+00
  13   13   13     Na   11  --   6.39678994E+01  1.02754208E+01  2.71129160E-01  6.18405164E+00
  14   14   14     Na   11  --   6.56603162E+01  1.01795669E+01 -1.37019367E-01  6.17788073E+00
  15   15   15     Na   11  --   6.18846033E+01  1.01478880E+01  6.40176893E-02  6.18479606E+00
  16   16   16     Na   11  --   6.10581303E+01  1.01320664E+01  5.04350385E-01  6.19346423E+00
  17   17   17     P    15  --   1.74289099E+02  1.63751720E+01 -9.83389376E-01  6.31191868E+00
  18   18   18     P    15  --   1.91635377E+02  1.62629455E+01 -1.69170509E-01  6.14565176E+00
  19   19   19     P    15  --   2.52801559E+02  1.67151813E+01  1.68502343E-02  6.54490326E+00
  20   20   20     P    15  --   1.98865764E+02  1.73785487E+01  3.73166650E-01  6.36174168E+00
  21   21   21     P    15  --   1.78220516E+02  1.60684229E+01  3.22414639E-01  6.24396745E+00
  22   22   22     P    15  --   1.67613157E+02  1.61044045E+01 -1.95643642E+00  5.98092113E+00
  23   23   23     P    15  --   2.10942710E+02  1.62150676E+01  4.51818981E-02  6.43865484E+00
  24   24   24     P    15  --   2.02814896E+02  1.64010024E+01  1.47073850E-01  6.46626745E+00
  25   25   25     P    15  --   2.43914445E+02  1.65147097E+01  5.94790016E-02  6.56375825E+00
  26   26   26     P    15  --   1.85807078E+02  1.59827420E+01  1.81279475E-01  6.15706257E+00
  27   27   27     P    15  --   1.93888553E+02  1.64659342E+01 -1.05560033E+00  6.19283512E+00
  28   28   28     P    15  --   1.77519382E+02  1.79086555E+01 -4.21621706E-01  6.39516926E+00
  29   29   29     Cu   29  --   9.97013909E+01  2.86529014E+01  2.21766050E-01  1.10603557E+01
  30   30   30     Cu   29  --   9.92100116E+01  2.79051147E+01  2.98995300E-01  1.09285360E+01
  31   31   31     Cu   29  --   9.52217170E+01  4.28039664E+01 -1.62799421E+00  1.08709567E+01
  32   32   32     Cu   29  --   1.20166147E+02  2.80098815E+01  1.97078472E-01  1.10201230E+01
  33   33   33     Cu   29  --   1.17913722E+02  2.80279679E+01  4.73830234E-02  1.11090579E+01
  34   34   34     Cu   29  --   1.05422805E+02  3.15595688E+01  5.80047625E-02  1.09843347E+01
  35   35   35     Cu   29  --   9.06183206E+01  3.06814877E+01  5.29374143E-02  1.10194753E+01
  36   36   36     Cu   29  --   1.16999932E+02  2.80407119E+01  9.89579606E-02  1.10623455E+01
  37   37   37     Cu   29  --   1.07127765E+02  3.71179693E+01  1.14221108E-01  1.09511555E+01
  38   38   38     Cu   29  --   1.24518103E+02  2.95680908E+01  4.72787102E-01  1.14015610E+01
  39   39   39     In   49  --   1.67515310E+02  4.88452691E+01  1.44015502E+00  1.26169663E+01
  40   40   40     In   49  --   1.54504844E+02  4.69784071E+01 -2.00291310E-02  1.23399423E+01
  41   41   41     In   49  --   1.62240893E+02  4.72519664E+01 -1.63497169E+00  1.28666827E+01
  42   42   42     In   49  --   1.65550574E+02  2.03770079E+02  3.59270456E+00  1.28696538E+01
  43   43   43     In   49  --   1.82830237E+02  5.03210524E+01 -4.14642618E-01  1.28038274E+01
  44   44   44     In   49  --   1.34433853E+02  4.75836495E+01 -8.43148656E-02  1.27533430E+01
  45   45   45     In   49  --   1.47615139E+02  5.65165094E+01 -9.62563636E-02  1.23416063E+01
  46   46   46     In   49  --   1.71080556E+02  4.73365943E+01 -1.56911125E-01  1.28825381E+01
  47   47   47     In   49  --   1.84537658E+02  4.90356575E+01  6.24463903E-01  1.30638426E+01
  48   48   48     In   49  --   1.88249160E+02  9.00220939E+01 -4.71616660E+00  1.27047789E+01
------------------------------------------------------------------------------------------------
  Sum                            5.81762190E+03  1.29734328E+03 -1.86831883E-10  3.79999997E+02
```

critic2 took 15.3 s, reading the grids included, with 16 threads (AMD EPYC).

The basins hold 380.000 of the cell's 380 valence electrons, and fill 862.08 of its 862.08 Å³. An atom's charge is the valence count that the calculation gives it, less the electrons N in its basin. Its radius is that of a sphere of the basin's volume.

| Site | Atoms | Fractional position | Valence | N | Charge (e) | Volume (Å³) | Radius (Å) |
| --- | --- | --- | --- | --- | --- | --- | --- |
| Na1 | 1 | 0.000 0.374 0.110 | 7 | 6.162 | +0.838 | 10.11 | 1.34 |
| Na2 | 1 | 0.000 0.169 0.328 | 7 | 6.183 | +0.817 | 9.65 | 1.32 |
| Na3 | 1 | 0.500 0.060 0.476 | 7 | 6.184 | +0.816 | 9.24 | 1.30 |
| Na4 | 1 | 0.000 0.445 0.804 | 7 | 6.187 | +0.813 | 9.42 | 1.31 |
| Na5 | 1 | 0.000 0.668 0.344 | 7 | 6.184 | +0.816 | 9.48 | 1.31 |
| Na6 | 1 | 0.500 0.548 0.195 | 7 | 6.178 | +0.822 | 9.73 | 1.32 |
| Na7 | 1 | 0.500 0.528 0.455 | 7 | 6.185 | +0.815 | 9.17 | 1.30 |
| Na8 | 1 | 0.000 0.882 0.534 | 7 | 6.194 | +0.806 | 9.05 | 1.29 |
| Li1 | 1 | 0.500 0.189 0.635 | 3 | 2.140 | +0.860 | 3.36 | 0.93 |
| Li2 | 1 | 0.500 0.032 0.222 | 3 | 2.118 | +0.882 | 4.06 | 0.99 |
| Li3 | 1 | 0.000 0.378 0.469 | 3 | 2.135 | +0.865 | 3.59 | 0.95 |
| Li4 | 1 | 0.500 0.877 0.088 | 3 | 2.141 | +0.859 | 3.43 | 0.94 |
| Li5 | 1 | 0.500 0.701 0.057 | 3 | 2.147 | +0.853 | 3.30 | 0.92 |
| Li6 | 1 | 0.000 0.872 0.222 | 3 | 2.144 | +0.856 | 3.36 | 0.93 |
| Li7 | 1 | 0.000 0.705 0.936 | 3 | 2.142 | +0.858 | 3.39 | 0.93 |
| Li8 | 1 | 0.000 0.834 0.805 | 3 | 2.122 | +0.878 | 3.96 | 0.98 |
| In1 | 1 | 0.500 0.549 0.944 | 13 | 12.617 | +0.383 | 24.82 | 1.81 |
| In2 | 1 | 0.500 0.347 0.311 | 13 | 12.340 | +0.660 | 22.90 | 1.76 |
| In3 | 1 | 0.500 0.994 0.869 | 13 | 12.867 | +0.133 | 24.04 | 1.79 |
| In4 | 1 | 0.500 0.267 0.797 | 13 | 12.870 | +0.130 | 24.53 | 1.80 |
| In5 | 1 | 0.500 0.979 0.685 | 13 | 12.804 | +0.196 | 27.09 | 1.86 |
| In6 | 1 | 0.000 0.120 0.947 | 13 | 12.753 | +0.247 | 19.92 | 1.68 |
| In7 | 1 | 0.500 0.855 0.364 | 13 | 12.342 | +0.658 | 21.87 | 1.73 |
| In8 | 1 | 0.000 0.639 0.729 | 13 | 12.883 | +0.117 | 25.35 | 1.82 |
| In9 | 1 | 0.500 0.774 0.654 | 13 | 13.064 | -0.064 | 27.35 | 1.87 |
| In10 | 1 | 0.500 0.400 0.636 | 13 | 12.705 | +0.295 | 27.90 | 1.88 |
| Cu1 | 1 | 0.000 0.295 0.924 | 11 | 11.060 | -0.060 | 14.77 | 1.52 |
| Cu2 | 1 | 0.500 0.236 0.037 | 11 | 10.928 | +0.072 | 14.70 | 1.52 |
| Cu3 | 1 | 0.000 0.154 0.129 | 11 | 10.871 | +0.129 | 14.11 | 1.50 |
| Cu4 | 1 | 0.000 0.207 0.526 | 11 | 11.020 | -0.020 | 17.81 | 1.62 |
| Cu5 | 1 | 0.000 0.156 0.760 | 11 | 11.109 | -0.109 | 17.47 | 1.61 |
| Cu6 | 1 | 0.000 0.897 0.972 | 11 | 10.984 | +0.016 | 15.62 | 1.55 |
| Cu7 | 1 | 0.500 0.055 0.051 | 11 | 11.020 | -0.020 | 13.43 | 1.47 |
| Cu8 | 1 | 0.000 0.706 0.158 | 11 | 11.062 | -0.062 | 17.34 | 1.61 |
| Cu9 | 1 | 0.000 0.671 0.543 | 11 | 10.951 | +0.049 | 15.87 | 1.56 |
| Cu10 | 1 | 0.500 0.692 0.827 | 11 | 11.402 | -0.402 | 18.45 | 1.64 |
| P1 | 1 | 0.000 0.988 0.104 | 5 | 6.312 | -1.312 | 25.83 | 1.83 |
| P2 | 1 | 0.500 0.212 0.190 | 5 | 6.146 | -1.146 | 28.40 | 1.89 |
| P3 | 1 | 0.000 0.458 0.315 | 5 | 6.545 | -1.545 | 37.46 | 2.08 |
| P4 | 1 | 0.500 0.270 0.481 | 5 | 6.362 | -1.362 | 29.47 | 1.92 |
| P5 | 1 | 0.000 0.082 0.623 | 5 | 6.244 | -1.244 | 26.41 | 1.85 |
| P6 | 1 | 0.500 0.366 0.947 | 5 | 5.981 | -0.981 | 24.84 | 1.81 |
| P7 | 1 | 0.000 0.585 0.057 | 5 | 6.439 | -1.439 | 31.26 | 1.95 |
| P8 | 1 | 0.500 0.756 0.216 | 5 | 6.466 | -1.466 | 30.05 | 1.93 |
| P9 | 1 | 0.000 0.969 0.364 | 5 | 6.564 | -1.564 | 36.14 | 2.05 |
| P10 | 1 | 0.500 0.722 0.482 | 5 | 6.157 | -1.157 | 27.53 | 1.87 |
| P11 | 1 | 0.000 0.513 0.598 | 5 | 6.193 | -1.193 | 28.73 | 1.90 |
| P12 | 1 | 0.500 0.816 0.926 | 5 | 6.395 | -1.395 | 26.31 | 1.84 |

For an error bar the charges were found again in r²SCAN with lighter settings: 500 eV, a 6×2×2 mesh, a grid of 60×200×216 points and no rVV10.

```
* Integrated atomic properties
# Integrable properties 1 to 4
# Id   cp   ncp   Name  Z   mult     Volume            Pop             Lap          electrons
  1    1    1      Li   3   --   2.27649943E+01  2.14153316E+00  1.61870466E-01  2.13987483E+00
  2    2    2      Li   3   --   2.75497500E+01  2.11885016E+00  4.34581505E-01  2.11782214E+00
  3    3    3      Li   3   --   2.43292648E+01  2.13495496E+00  4.60007667E-03  2.13543606E+00
  4    4    4      Li   3   --   2.32617497E+01  2.14058620E+00 -6.46351959E-01  2.14062519E+00
  5    5    5      Li   3   --   2.23830863E+01  2.14921471E+00 -7.82750516E-02  2.14758795E+00
  6    6    6      Li   3   --   2.27604109E+01  2.14448016E+00 -9.24386767E-02  2.14459885E+00
  7    7    7      Li   3   --   2.29749900E+01  2.14364799E+00  1.35385941E-01  2.14219077E+00
  8    8    8      Li   3   --   2.69425802E+01  2.12466025E+00  5.07709288E-02  2.12234734E+00
  9    9    9      Na   11  --   6.82805700E+01  1.04084599E+01  4.32525434E-01  6.16102529E+00
  10   10   10     Na   11  --   6.52691179E+01  1.06165762E+01 -3.82568955E-01  6.18231382E+00
  11   11   11     Na   11  --   6.24592349E+01  1.06954759E+01 -9.50497480E-01  6.18363752E+00
  12   12   12     Na   11  --   6.36453467E+01  1.04365752E+01  1.44220629E-02  6.18639960E+00
  13   13   13     Na   11  --   6.41273346E+01  1.00676850E+01 -1.71278504E-01  6.18376961E+00
  14   14   14     Na   11  --   6.57729206E+01  1.01473885E+01 -2.61618971E-01  6.17695416E+00
  15   15   15     Na   11  --   6.19705297E+01  1.00711526E+01 -1.49883074E-01  6.18395223E+00
  16   16   16     Na   11  --   6.11749348E+01  1.01620223E+01 -1.33731426E-01  6.19319192E+00
  17   17   17     P    15  --   1.74285777E+02  1.59547014E+01  6.30501027E-01  6.31632529E+00
  18   18   18     P    15  --   1.91534064E+02  1.64556609E+01 -2.48428466E-02  6.14233223E+00
  19   19   19     P    15  --   2.52520857E+02  1.67983679E+01 -4.28970208E-02  6.54281353E+00
  20   20   20     P    15  --   1.99086391E+02  1.77331991E+01  4.93739643E-01  6.36735517E+00
  21   21   21     P    15  --   1.78178911E+02  1.60384742E+01  2.98238773E-01  6.24325568E+00
  22   22   22     P    15  --   1.67838503E+02  1.57789956E+01 -1.02771112E+00  5.98896107E+00
  23   23   23     P    15  --   2.10852448E+02  1.71719626E+01  2.93262705E-02  6.44078636E+00
  24   24   24     P    15  --   2.02820746E+02  1.65119391E+01  6.21343035E-02  6.46901927E+00
  25   25   25     P    15  --   2.43819002E+02  1.64503006E+01  3.07065363E-01  6.56626080E+00
  26   26   26     P    15  --   1.85813648E+02  1.60289449E+01 -2.47214250E-01  6.15858047E+00
  27   27   27     P    15  --   1.93857523E+02  1.61643109E+01 -2.48715706E-01  6.19495437E+00
  28   28   28     P    15  --   1.77330789E+02  1.69198464E+01  2.30408706E-01  6.39622397E+00
  29   29   29     Cu   29  --   9.95419138E+01  2.86298661E+01  1.90621085E-01  1.10580862E+01
  30   30   30     Cu   29  --   9.92617769E+01  3.69143888E+01  1.01573020E+00  1.09299947E+01
  31   31   31     Cu   29  --   9.50708249E+01  3.36898561E+01  5.24334681E-01  1.08650591E+01
  32   32   32     Cu   29  --   1.19895285E+02  2.77646400E+01 -1.33243347E-01  1.10148658E+01
  33   33   33     Cu   29  --   1.18131230E+02  3.07469434E+01 -1.80748248E-01  1.11149139E+01
  34   34   34     Cu   29  --   1.05478818E+02  2.91276252E+01 -2.72806685E-01  1.09834395E+01
  35   35   35     Cu   29  --   9.06771577E+01  4.63736049E+01 -2.58419731E+00  1.10179864E+01
  36   36   36     Cu   29  --   1.16879155E+02  3.13828098E+01  1.01238004E-01  1.10594484E+01
  37   37   37     Cu   29  --   1.07118082E+02  2.86792202E+01 -1.47215639E-01  1.09508432E+01
  38   38   38     Cu   29  --   1.24498695E+02  2.82082190E+01 -1.78338461E-01  1.13978222E+01
  39   39   39     In   49  --   1.67526328E+02  5.95832618E+01  8.17285332E-01  1.26198229E+01
  40   40   40     In   49  --   1.54370862E+02  4.80208300E+01 -7.79191821E-02  1.23392792E+01
  41   41   41     In   49  --   1.61967013E+02  4.75355634E+01 -9.10841946E-01  1.28584600E+01
  42   42   42     In   49  --   1.66088844E+02  4.83064703E+01  9.90993862E-02  1.28890781E+01
  43   43   43     In   49  --   1.82438359E+02  7.40388787E+01  2.62399474E+00  1.27973983E+01
  44   44   44     In   49  --   1.33968559E+02  4.74278927E+01 -6.14592219E-01  1.27397765E+01
  45   45   45     In   49  --   1.47554013E+02  4.71244015E+01  2.93354731E-01  1.23424658E+01
  46   46   46     In   49  --   1.70910161E+02  4.73189473E+01 -3.51497934E-01  1.28836330E+01
  47   47   47     In   49  --   1.84731173E+02  5.81720960E+01  1.39260116E+00  1.30705657E+01
  48   48   48     In   49  --   1.87908178E+02  4.74398906E+01 -4.34403810E-01  1.26984733E+01
------------------------------------------------------------------------------------------------
  Sum                            5.81762190E+03  1.14419537E+03 -3.26376703E-11  3.80000008E+02
```

critic2 took 5.4 s, reading the grids included, with 16 threads (AMD EPYC).

The error bar is the size of the change in each element's mean. It covers the settings, but neither the functional nor the choice of how to divide space.

| Element | First run (e) | Lighter settings (e) | ± |
| --- | --- | --- | --- |
| Na | +0.818 | +0.819 | 0.001 |
| Li | +0.864 | +0.864 | 0.000 |
| In | +0.276 | +0.276 | 0.000 |
| Cu | -0.041 | -0.039 | 0.002 |
| P | -1.317 | -1.319 | 0.002 |

Hirshfeld's rule divides space otherwise. It shares the density at each point among the atoms in proportion to their free, neutral densities, and usually gives smaller charges. Here it was applied to the smooth valence density of the first run.

```
* Integrated atomic properties
# Integrable properties 1 to 4
# Id   cp   ncp   Name  Z   mult     Volume            Pop             Lap          electrons
  1    1    1      Li   3   --   6.77648000E+01  3.00095370E+00  1.39785594E+00  2.95976310E+00
  2    2    2      Li   3   --   8.26428774E+01  2.93216423E+00  1.17692203E+00  2.90628178E+00
  3    3    3      Li   3   --   7.46773068E+01  2.97493645E+00  1.15818188E+00  2.93857518E+00
  4    4    4      Li   3   --   6.67668393E+01  2.97644370E+00  1.14879006E+00  2.94575531E+00
  5    5    5      Li   3   --   6.51785013E+01  2.98219808E+00  1.12898396E+00  2.94673735E+00
  6    6    6      Li   3   --   7.03708818E+01  2.97299956E+00  9.90078990E-01  2.94013001E+00
  7    7    7      Li   3   --   6.59786835E+01  2.99889396E+00  1.18629518E+00  2.96406889E+00
  8    8    8      Li   3   --   7.73379907E+01  2.97553003E+00  1.26158711E+00  2.94222414E+00
  9    9    9      Na   11  --   1.24936772E+02  1.10058711E+01  8.57950414E-01  6.83389840E+00
  10   10   10     Na   11  --   1.17573235E+02  1.08811422E+01  5.79317219E-01  6.82778962E+00
  11   11   11     Na   11  --   1.12366904E+02  1.08888778E+01  5.56471201E-01  6.84124175E+00
  12   12   12     Na   11  --   1.15078836E+02  1.10140464E+01  7.28191227E-01  6.86321830E+00
  13   13   13     Na   11  --   1.15261640E+02  1.09338436E+01  6.34465449E-01  6.83208968E+00
  14   14   14     Na   11  --   1.20821598E+02  1.08349800E+01  5.72387555E-01  6.82445162E+00
  15   15   15     Na   11  --   1.11317737E+02  1.08193615E+01  5.43016957E-01  6.84765398E+00
  16   16   16     Na   11  --   1.08844232E+02  1.08242004E+01  6.03142026E-01  6.87106796E+00
  17   17   17     P    15  --   1.21808318E+02  1.53276493E+01  3.52293580E-01  5.28373783E+00
  18   18   18     P    15  --   1.33721041E+02  1.53943480E+01  4.52667471E-01  5.28270487E+00
  19   19   19     P    15  --   1.56650586E+02  1.54874276E+01 -6.80758993E-01  5.32706504E+00
  20   20   20     P    15  --   1.35317483E+02  1.62874714E+01 -9.14462549E-02  5.28629723E+00
  21   21   21     P    15  --   1.30041782E+02  1.50909470E+01  1.15437290E-01  5.27780664E+00
  22   22   22     P    15  --   1.27134729E+02  1.53710223E+01  7.16013652E-01  5.24800341E+00
  23   23   23     P    15  --   1.40492167E+02  1.50553207E+01 -3.32653546E-01  5.29496290E+00
  24   24   24     P    15  --   1.32808648E+02  1.52083060E+01 -1.00081282E-01  5.29328809E+00
  25   25   25     P    15  --   1.51677475E+02  1.52479150E+01 -6.96633643E-01  5.31004183E+00
  26   26   26     P    15  --   1.34128549E+02  1.50956323E+01  2.64427673E-01  5.27434035E+00
  27   27   27     P    15  --   1.39354688E+02  1.55136312E+01 -1.42264079E-01  5.24540100E+00
  28   28   28     P    15  --   1.23751690E+02  1.67616733E+01  2.67368505E-02  5.27071215E+00
  29   29   29     Cu   29  --   9.52342199E+01  2.85381421E+01 -1.20735510E+00  1.09495866E+01
  30   30   30     Cu   29  --   9.72912629E+01  2.79024037E+01 -9.07064780E-01  1.09303059E+01
  31   31   31     Cu   29  --   9.45565755E+01  4.28241181E+01 -1.46372972E+00  1.08985265E+01
  32   32   32     Cu   29  --   1.08953065E+02  2.78763752E+01 -1.65238350E+00  1.09026753E+01
  33   33   33     Cu   29  --   1.08374316E+02  2.78469035E+01 -1.08038875E+00  1.09346752E+01
  34   34   34     Cu   29  --   9.76522924E+01  3.14368067E+01 -1.65861228E+00  1.08770546E+01
  35   35   35     Cu   29  --   8.77855754E+01  3.05724261E+01 -1.22178326E+00  1.09193794E+01
  36   36   36     Cu   29  --   1.04605296E+02  2.78470473E+01 -1.86956261E+00  1.08882603E+01
  37   37   37     Cu   29  --   1.03386327E+02  3.70726429E+01 -1.52875087E+00  1.09124811E+01
  38   38   38     Cu   29  --   1.03701743E+02  2.91250482E+01 -1.54016446E+00  1.09710760E+01
  39   39   39     In   49  --   1.74881321E+02  4.90766417E+01 -2.55476111E-01  1.28670019E+01
  40   40   40     In   49  --   1.75353274E+02  4.74211065E+01 -3.13414330E-01  1.27973934E+01
  41   41   41     In   49  --   1.60990235E+02  4.73386793E+01  1.62005614E-01  1.29594266E+01
  42   42   42     In   49  --   1.66333484E+02  2.03895035E+02  2.48031023E-02  1.30045765E+01
  43   43   43     In   49  --   1.77163629E+02  5.04163863E+01 -2.29685119E-01  1.29097502E+01
  44   44   44     In   49  --   1.42472905E+02  4.78360789E+01  8.96060021E-01  1.30059782E+01
  45   45   45     In   49  --   1.65986106E+02  5.69416325E+01 -4.56349860E-01  1.27861007E+01
  46   46   46     In   49  --   1.71027858E+02  4.74139323E+01  2.21662205E-01  1.29690332E+01
  47   47   47     In   49  --   1.71264531E+02  4.89425492E+01 -9.31036792E-03  1.29801147E+01
  48   48   48     In   49  --   1.86801895E+02  9.01615391E+01 -3.17875743E-01  1.28572927E+01
------------------------------------------------------------------------------------------------
  Sum                            5.81762190E+03  1.29734328E+03  2.10371937E-09  3.79999997E+02
```

critic2 took 52.6 s, reading the grids included, with 16 threads (AMD EPYC).

| Element | Valence | Mean N | Hirshfeld charge (e) | Bader charge (e) |
| --- | --- | --- | --- | --- |
| Na | 7 | 6.843 | +0.157 | +0.818 |
| Li | 3 | 2.943 | +0.057 | +0.864 |
| In | 13 | 12.914 | +0.086 | +0.276 |
| Cu | 11 | 10.918 | +0.082 | -0.041 |
| P | 5 | 5.283 | -0.283 | -1.317 |

The nominal charges are oxidation states that were assumed with the composition, and not calculated, so they need not be this structure's. Against them the mean Bader charges are Na +0.82 for +1 (82%), Li +0.86 for +1 (86%), In +0.28 for +1 (28%), Cu -0.04 for +1 (the opposite sign) and P -1.32 for -3 (44%).

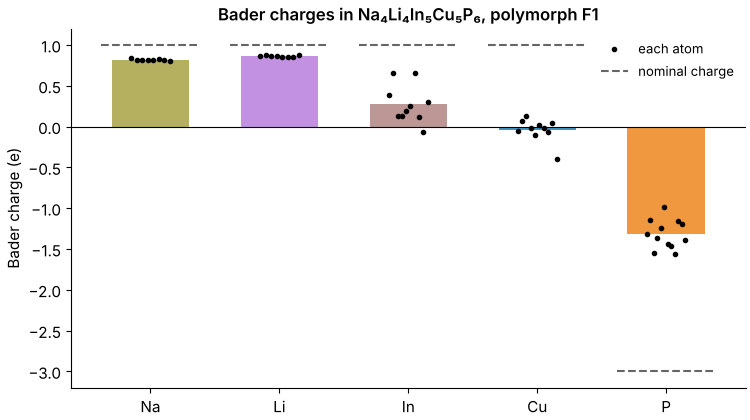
The Bader charge of each atom (dots) and each element's mean (bars), with the assumed nominal charges (dashed).

Neighbours are pairs with no third atom in the sphere that they span, and within 1.2 times either atom's nearest distance, with each distance scaled by the two covalent radii. A contact with under a fifth of the density of the densest one between the same elements is left out, as is one whose line dips twice. Along each pair's straight line the density of all electrons was interpolated, and its least value found. That lies close to the bond critical point of an unbent bond. It is low where closed shells touch, and higher where electrons are shared. Its place divides the distance into two radii.

| Pair | Distance (Å) | In the cell | Least density (e/Å³) | First radius (Å) | Second radius (Å) |
| --- | --- | --- | --- | --- | --- |
| Cu1–P6 | 2.273 | 2 | 0.539 | 1.07 | 1.20 |
| Cu8–P7 | 2.285 | 1 | 0.524 | 1.07 | 1.21 |
| Cu8–P8 | 2.293 | 2 | 0.518 | 1.08 | 1.22 |
| Cu5–P5 | 2.298 | 1 | 0.523 | 1.08 | 1.22 |
| Cu10–P12 | 2.306 | 1 | 0.511 | 1.08 | 1.22 |
| Cu4–P4 | 2.308 | 2 | 0.512 | 1.08 | 1.22 |
| Cu2–P6 | 2.324 | 1 | 0.475 | 1.09 | 1.23 |
| Cu9–P10 | 2.326 | 2 | 0.490 | 1.09 | 1.23 |
| Cu4–P5 | 2.333 | 1 | 0.481 | 1.10 | 1.24 |
| Cu2–P2 | 2.339 | 1 | 0.466 | 1.10 | 1.24 |
| Cu6–P1 | 2.344 | 1 | 0.477 | 1.10 | 1.24 |
| Cu3–P2 | 2.350 | 2 | 0.466 | 1.10 | 1.25 |
| Cu7–P1 | 2.373 | 2 | 0.449 | 1.12 | 1.26 |
| Cu3–P1 | 2.403 | 1 | 0.416 | 1.13 | 1.27 |
| Cu6–P12 | 2.411 | 2 | 0.421 | 1.13 | 1.28 |
| Cu9–P11 | 2.419 | 1 | 0.408 | 1.11 | 1.31 |
| In2–P3 | 2.565 | 2 | 0.423 | 1.26 | 1.31 |
| In7–P9 | 2.584 | 2 | 0.409 | 1.27 | 1.32 |
| In1–P6 | 2.612 | 1 | 0.396 | 1.25 | 1.36 |
| In7–P8 | 2.615 | 1 | 0.395 | 1.26 | 1.36 |
| In2–P2 | 2.624 | 1 | 0.397 | 1.29 | 1.34 |
| In7–P10 | 2.625 | 1 | 0.394 | 1.26 | 1.36 |
| In8–P11 | 2.638 | 1 | 0.366 | 1.27 | 1.37 |
| In4–P6 | 2.645 | 1 | 0.356 | 1.30 | 1.35 |
| In10–P11 | 2.647 | 2 | 0.375 | 1.27 | 1.38 |
| In5–P5 | 2.657 | 2 | 0.359 | 1.28 | 1.38 |
| In9–P10 | 2.667 | 1 | 0.342 | 1.28 | 1.39 |
| In1–P7 | 2.668 | 2 | 0.358 | 1.28 | 1.39 |
| In3–P12 | 2.696 | 1 | 0.322 | 1.29 | 1.40 |
| In2–P4 | 2.793 | 1 | 0.294 | 1.34 | 1.45 |
| In10–P4 | 2.959 | 1 | 0.219 | 1.42 | 1.54 |
| In3–In5 | 2.767 | 1 | 0.345 | 1.38 | 1.38 |
| In3–In6 | 2.931 | 2 | 0.240 | 1.47 | 1.47 |
| In5–In9 | 2.960 | 1 | 0.257 | 1.48 | 1.48 |
| In8–In9 | 3.023 | 2 | 0.211 | 1.51 | 1.51 |
| In10–In4 | 3.100 | 1 | 0.218 | 1.61 | 1.49 |
| In6–Cu1 | 2.533 | 1 | 0.339 | 1.34 | 1.19 |
| In8–Cu10 | 2.589 | 2 | 0.318 | 1.35 | 1.24 |
| In4–Cu5 | 2.607 | 2 | 0.316 | 1.36 | 1.25 |
| In6–Cu7 | 2.714 | 2 | 0.254 | 1.38 | 1.33 |
| In1–Cu10 | 2.722 | 1 | 0.272 | 1.44 | 1.28 |
| In6–Cu3 | 2.773 | 1 | 0.222 | 1.44 | 1.33 |
| In4–Cu1 | 2.795 | 2 | 0.231 | 1.43 | 1.37 |
| In8–Cu9 | 2.841 | 1 | 0.205 | 1.45 | 1.39 |
| In3–Cu7 | 2.859 | 1 | 0.213 | 1.49 | 1.37 |
| In6–Cu5 | 2.862 | 1 | 0.202 | 1.49 | 1.37 |
| In9–Cu10 | 2.875 | 1 | 0.218 | 1.50 | 1.38 |
| In3–Cu6 | 2.911 | 2 | 0.185 | 1.51 | 1.40 |
| In6–Cu2 | 2.917 | 2 | 0.197 | 1.55 | 1.37 |
| In9–Cu9 | 2.979 | 2 | 0.182 | 1.52 | 1.46 |
| In6–Cu6 | 3.222 | 1 | 0.126 | 1.68 | 1.55 |
| Cu2–Cu7 | 2.591 | 1 | 0.248 | 1.30 | 1.30 |
| Cu3–Cu7 | 2.712 | 2 | 0.219 | 1.36 | 1.36 |
| Cu2–Cu3 | 2.715 | 2 | 0.217 | 1.36 | 1.36 |
| Cu1–Cu2 | 2.771 | 2 | 0.214 | 1.41 | 1.36 |
| Li6–P1 | 2.437 | 1 | 0.146 | 0.80 | 1.63 |
| Li5–P8 | 2.506 | 1 | 0.125 | 0.83 | 1.68 |
| Li7–P7 | 2.514 | 1 | 0.130 | 0.83 | 1.68 |
| Li6–P9 | 2.523 | 1 | 0.128 | 0.81 | 1.72 |
| Li1–P5 | 2.529 | 2 | 0.115 | 0.83 | 1.69 |
| Li3–P4 | 2.536 | 2 | 0.116 | 0.84 | 1.70 |
| Li4–P1 | 2.559 | 2 | 0.113 | 0.84 | 1.71 |
| Li7–P12 | 2.566 | 2 | 0.111 | 0.85 | 1.72 |
| Li4–P12 | 2.580 | 1 | 0.110 | 0.85 | 1.73 |
| Li5–P12 | 2.590 | 1 | 0.112 | 0.83 | 1.76 |
| Li5–P7 | 2.599 | 2 | 0.116 | 0.83 | 1.77 |
| Li3–P3 | 2.600 | 1 | 0.115 | 0.83 | 1.77 |
| Li4–P8 | 2.608 | 1 | 0.111 | 0.83 | 1.77 |
| Li1–P4 | 2.610 | 1 | 0.105 | 0.86 | 1.75 |
| Li6–P8 | 2.610 | 2 | 0.107 | 0.84 | 1.77 |
| Li2–P2 | 2.625 | 1 | 0.102 | 0.84 | 1.78 |
| Li8–P12 | 2.717 | 2 | 0.091 | 0.87 | 1.85 |
| Li3–P11 | 2.723 | 1 | 0.080 | 0.87 | 1.85 |
| Li2–P1 | 2.746 | 2 | 0.084 | 0.88 | 1.87 |
| Li5–Cu8 | 2.524 | 2 | 0.108 | 0.86 | 1.67 |
| Li6–Cu8 | 2.550 | 1 | 0.099 | 0.87 | 1.68 |
| Li3–Cu4 | 2.603 | 1 | 0.097 | 0.89 | 1.72 |
| Li2–Cu7 | 2.604 | 1 | 0.083 | 0.89 | 1.72 |
| Li7–Cu10 | 2.604 | 2 | 0.092 | 0.89 | 1.72 |
| Li1–Cu4 | 2.609 | 2 | 0.095 | 0.89 | 1.72 |
| Li4–Cu7 | 2.614 | 1 | 0.092 | 0.89 | 1.73 |
| Li8–Cu6 | 2.653 | 1 | 0.086 | 0.90 | 1.75 |
| Li4–Cu6 | 2.675 | 2 | 0.086 | 0.91 | 1.77 |
| Li7–Cu6 | 2.781 | 1 | 0.078 | 0.92 | 1.86 |
| Li1–Cu5 | 2.796 | 2 | 0.084 | 0.92 | 1.87 |
| Li8–Cu10 | 2.879 | 2 | 0.069 | 0.92 | 1.96 |
| Li2–Cu3 | 3.021 | 2 | 0.066 | 0.97 | 2.05 |
| Na7–P10 | 2.799 | 1 | 0.110 | 1.12 | 1.68 |
| Na8–P9 | 2.859 | 1 | 0.109 | 1.12 | 1.74 |
| Na3–P9 | 2.914 | 2 | 0.090 | 1.14 | 1.78 |
| Na2–P9 | 2.926 | 1 | 0.090 | 1.14 | 1.78 |
| Na6–P7 | 2.949 | 2 | 0.082 | 1.15 | 1.80 |
| Na7–P11 | 2.950 | 2 | 0.084 | 1.15 | 1.80 |
| Na2–P2 | 2.953 | 2 | 0.086 | 1.15 | 1.80 |
| Na6–P8 | 2.979 | 1 | 0.083 | 1.16 | 1.82 |
| Na5–P10 | 2.982 | 2 | 0.081 | 1.16 | 1.82 |
| Na6–P3 | 2.997 | 2 | 0.077 | 1.17 | 1.83 |
| Na3–P5 | 3.000 | 2 | 0.079 | 1.17 | 1.83 |
| Na3–P4 | 3.010 | 1 | 0.081 | 1.17 | 1.84 |
| Na5–P3 | 3.019 | 1 | 0.077 | 1.18 | 1.84 |
| Na7–P3 | 3.066 | 2 | 0.072 | 1.20 | 1.87 |
| Na5–P8 | 3.068 | 2 | 0.075 | 1.20 | 1.87 |
| Na8–P10 | 3.124 | 2 | 0.068 | 1.22 | 1.91 |
| Na1–P7 | 3.132 | 1 | 0.063 | 1.19 | 1.94 |
| Na8–P5 | 3.141 | 1 | 0.063 | 1.22 | 1.92 |
| Na1–P6 | 3.171 | 2 | 0.060 | 1.24 | 1.93 |
| Na4–P11 | 3.261 | 1 | 0.060 | 1.24 | 2.02 |
| Na1–P3 | 3.287 | 1 | 0.052 | 1.25 | 2.04 |
| Na4–Cu1 | 2.815 | 1 | 0.087 | 1.18 | 1.63 |
| Na5–Cu8 | 2.853 | 1 | 0.078 | 1.20 | 1.65 |
| Na5–Cu9 | 2.988 | 1 | 0.070 | 1.23 | 1.76 |
| Na3–Cu4 | 2.990 | 2 | 0.068 | 1.23 | 1.76 |
| Na2–Cu3 | 2.994 | 1 | 0.070 | 1.23 | 1.77 |
| Na1–Cu1 | 3.000 | 1 | 0.062 | 1.23 | 1.77 |
| Na2–Cu4 | 3.006 | 1 | 0.058 | 1.23 | 1.77 |
| Na8–Cu9 | 3.013 | 1 | 0.065 | 1.24 | 1.78 |
| Na1–Cu2 | 3.015 | 2 | 0.061 | 1.24 | 1.78 |
| Na6–Cu8 | 3.076 | 2 | 0.064 | 1.23 | 1.85 |
| Na7–Cu9 | 3.141 | 2 | 0.062 | 1.26 | 1.88 |
| Na1–Cu3 | 3.167 | 1 | 0.051 | 1.27 | 1.90 |
| Li1–In4 | 2.659 | 1 | 0.100 | 0.85 | 1.81 |
| Li5–In1 | 2.724 | 1 | 0.085 | 0.90 | 1.83 |
| Li6–In7 | 2.944 | 2 | 0.075 | 0.94 | 2.00 |
| Li8–In8 | 2.995 | 1 | 0.065 | 0.93 | 2.07 |
| Li7–In1 | 3.007 | 2 | 0.073 | 0.93 | 2.07 |
| Li1–In10 | 3.018 | 1 | 0.062 | 0.97 | 2.05 |
| Li1–In5 | 3.098 | 1 | 0.064 | 0.96 | 2.14 |
| Li3–In2 | 3.137 | 2 | 0.067 | 0.97 | 2.16 |
| Li8–In9 | 3.145 | 2 | 0.050 | 0.97 | 2.17 |
| Li8–In3 | 3.177 | 2 | 0.053 | 0.98 | 2.19 |
| Li3–In10 | 3.230 | 2 | 0.056 | 1.00 | 2.23 |
| Li7–In8 | 3.242 | 1 | 0.067 | 0.97 | 2.27 |
| Li2–In7 | 3.329 | 1 | 0.036 | 1.03 | 2.30 |
| Li4–Li5 | 2.564 | 1 | 0.056 | 1.10 | 1.46 |
| Li5–Li7 | 2.701 | 2 | 0.061 | 1.62 | 1.08 |
| Li7–Li8 | 2.717 | 1 | 0.056 | 1.66 | 1.06 |
| Li4–Li6 | 2.836 | 2 | 0.060 | 1.05 | 1.79 |
| Li2–Li4 | 2.955 | 1 | 0.054 | 1.03 | 1.92 |
| Li2–Li6 | 3.032 | 2 | 0.043 | 1.06 | 1.97 |
| Na4–In8 | 3.015 | 1 | 0.071 | 1.21 | 1.81 |
| Na8–In9 | 3.117 | 2 | 0.067 | 1.22 | 1.90 |
| Na4–In4 | 3.243 | 2 | 0.058 | 1.26 | 1.98 |
| Na2–In2 | 3.245 | 2 | 0.050 | 1.27 | 1.98 |
| Na4–In1 | 3.251 | 2 | 0.050 | 1.27 | 1.98 |
| Na8–In7 | 3.266 | 2 | 0.058 | 1.27 | 1.99 |
| Na4–In10 | 3.279 | 2 | 0.052 | 1.25 | 2.03 |
| Na7–In10 | 3.302 | 1 | 0.054 | 1.29 | 2.01 |
| Na8–In5 | 3.320 | 2 | 0.055 | 1.26 | 2.06 |
| Na5–In7 | 3.353 | 2 | 0.045 | 1.31 | 2.05 |
| Na3–In5 | 3.356 | 1 | 0.051 | 1.28 | 2.08 |
| Na3–In7 | 3.356 | 1 | 0.054 | 1.28 | 2.08 |
| Na7–In2 | 3.356 | 1 | 0.048 | 1.31 | 2.05 |
| Na6–In2 | 3.387 | 1 | 0.049 | 1.29 | 2.10 |
| Na1–In2 | 3.651 | 2 | 0.033 | 1.35 | 2.30 |
| Na6–In1 | 3.774 | 1 | 0.044 | 1.36 | 2.42 |
| Na7–Li3 | 2.947 | 2 | 0.036 | 1.47 | 1.47 |
| Na3–Li1 | 2.992 | 1 | 0.044 | 1.41 | 1.59 |
| Na6–Li5 | 3.044 | 1 | 0.044 | 1.40 | 1.64 |
| Na2–Li2 | 3.216 | 2 | 0.036 | 1.51 | 1.70 |
| Na5–Na7 | 3.306 | 2 | 0.030 | 1.62 | 1.69 |
| Na3–Na8 | 3.366 | 2 | 0.031 | 1.62 | 1.75 |
| Na2–Na3 | 3.398 | 2 | 0.027 | 1.70 | 1.70 |
| Na1–Na6 | 3.426 | 2 | 0.022 | 1.64 | 1.78 |
| Na5–Na6 | 3.438 | 2 | 0.029 | 1.79 | 1.65 |
| Na6–Na7 | 3.922 | 1 | 0.027 | 1.61 | 2.31 |

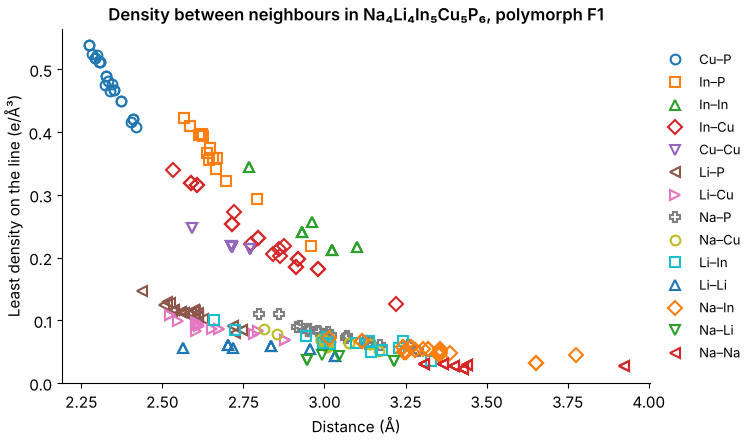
The least electron density on the straight line between each pair of neighbours, against their distance.

This is the density in e/Å³ along the densest contact of each pair of elements, against the share of the way from the first atom to the second.

| Share | Cu–P, 2.27 Å | In–P, 2.57 Å | In–In, 2.77 Å | In–Cu, 2.53 Å | Cu–Cu, 2.59 Å | Li–P, 2.44 Å | Li–Cu, 2.52 Å | Na–P, 2.80 Å | Na–Cu, 2.81 Å | Li–In, 2.66 Å | Li–Li, 2.70 Å | Na–In, 3.01 Å | Na–Li, 2.99 Å | Na–Na, 3.37 Å |
| --- | --- | --- | --- | --- | --- | --- | --- | --- | --- | --- | --- | --- | --- | --- |
| 0.15 | 28.9 | 21.8 | 19.3 | 22.1 | 20 | 1.99 | 1.75 | 6.58 | 6.46 | 1.45 | 1.36 | 5.12 | 5.26 | 3.38 |
| 0.20 | 11.7 | 11.3 | 8.65 | 11.7 | 6.84 | 0.65 | 0.553 | 2.19 | 2.13 | 0.439 | 0.402 | 1.56 | 1.62 | 0.903 |
| 0.25 | 4.48 | 4.68 | 3.28 | 4.96 | 2.42 | 0.258 | 0.21 | 0.74 | 0.717 | 0.167 | 0.143 | 0.496 | 0.511 | 0.259 |
| 0.30 | 1.89 | 1.93 | 1.34 | 2.08 | 1.02 | 0.155 | 0.12 | 0.278 | 0.265 | 0.104 | 0.0776 | 0.179 | 0.179 | 0.0882 |
| 0.35 | 0.973 | 0.916 | 0.687 | 0.988 | 0.53 | 0.151 | 0.109 | 0.138 | 0.124 | 0.104 | 0.0632 | 0.0885 | 0.0787 | 0.0437 |
| 0.40 | 0.651 | 0.557 | 0.454 | 0.57 | 0.34 | 0.183 | 0.122 | 0.11 | 0.0881 | 0.124 | 0.0611 | 0.0715 | 0.0505 | 0.0332 |
| 0.45 | 0.548 | 0.441 | 0.368 | 0.406 | 0.267 | 0.236 | 0.149 | 0.128 | 0.0918 | 0.158 | 0.0615 | 0.0821 | 0.0446 | 0.0311 |
| 0.50 | 0.547 | 0.425 | 0.345 | 0.346 | 0.248 | 0.309 | 0.189 | 0.173 | 0.115 | 0.208 | 0.0618 | 0.109 | 0.0448 | 0.031 |
| 0.55 | 0.6 | 0.462 | 0.365 | 0.346 | 0.265 | 0.406 | 0.249 | 0.242 | 0.158 | 0.29 | 0.0614 | 0.155 | 0.0466 | 0.0317 |
| 0.60 | 0.679 | 0.536 | 0.448 | 0.415 | 0.337 | 0.527 | 0.36 | 0.34 | 0.229 | 0.444 | 0.0609 | 0.239 | 0.0483 | 0.0344 |
| 0.65 | 0.768 | 0.633 | 0.679 | 0.616 | 0.529 | 0.662 | 0.593 | 0.471 | 0.374 | 0.784 | 0.0629 | 0.418 | 0.0507 | 0.0451 |
| 0.70 | 0.873 | 0.739 | 1.34 | 1.16 | 1.02 | 0.799 | 1.16 | 0.623 | 0.711 | 1.64 | 0.0771 | 0.866 | 0.0579 | 0.0895 |
| 0.75 | 1.15 | 0.886 | 3.27 | 2.73 | 2.44 | 0.998 | 2.76 | 0.784 | 1.65 | 3.98 | 0.142 | 2.17 | 0.0908 | 0.259 |
| 0.80 | 2.7 | 1.56 | 8.65 | 7.6 | 6.91 | 1.95 | 7.66 | 1.15 | 4.78 | 9.95 | 0.4 | 6.16 | 0.244 | 0.903 |
| 0.85 | 10.8 | 6.15 | 19.3 | 21.6 | 20.2 | 7.84 | 21.6 | 3.95 | 15.4 | 20.4 | 1.35 | 16 | 0.899 | 3.38 |

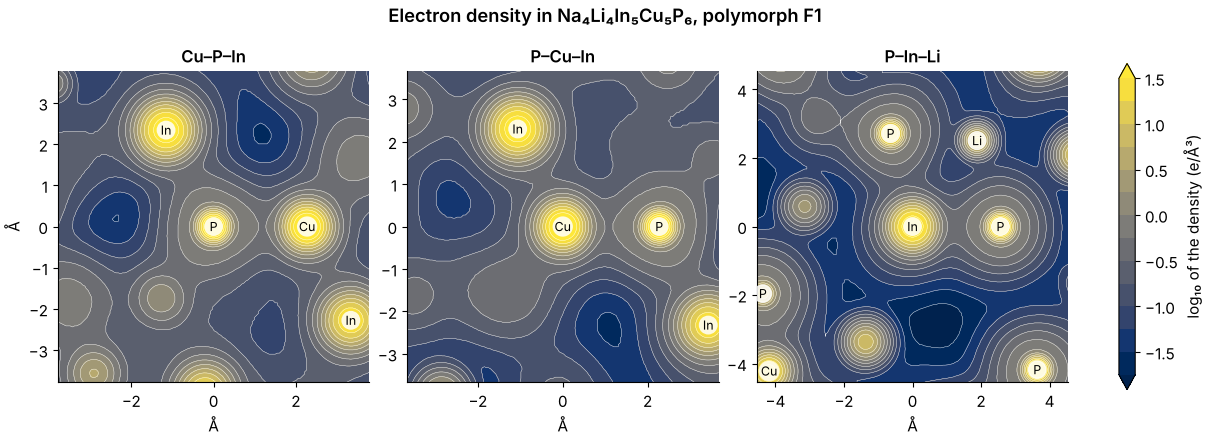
The density of all electrons in planes through Cu–P–In, P–Cu–In and P–In–Li, with contours a quarter of a decade apart. Atoms within 0.35 Å of a plane are labelled.

The electron localisation function, ELF, is near 1 where electrons pair, 0.5 in a uniform gas, and near 0 between closed shells. It was found from the smooth valence orbitals on a grid of 24×90×90 points, so it is only qualitative near a nucleus, and means nothing inside the cores. These are its values along the same lines.

| Share | Cu–P | In–P | In–In | In–Cu | Cu–Cu | Li–P | Li–Cu | Na–P | Na–Cu | Li–In | Li–Li | Na–In | Na–Li | Na–Na |
| --- | --- | --- | --- | --- | --- | --- | --- | --- | --- | --- | --- | --- | --- | --- |
| 0.25 | 0.12 | 0.13 | 0.18 | 0.14 | 0.19 | 0.10 | 0.05 | 0.31 | 0.31 | 0.06 | 0.03 | 0.28 | 0.29 | 0.19 |
| 0.30 | 0.19 | 0.21 | 0.27 | 0.24 | 0.21 | 0.02 | 0.01 | 0.12 | 0.13 | 0.02 | 0.02 | 0.08 | 0.09 | 0.03 |
| 0.35 | 0.20 | 0.23 | 0.28 | 0.28 | 0.19 | 0.11 | 0.05 | 0.03 | 0.03 | 0.09 | 0.03 | 0.02 | 0.02 | 0.01 |
| 0.40 | 0.21 | 0.23 | 0.32 | 0.26 | 0.19 | 0.45 | 0.16 | 0.04 | 0.03 | 0.30 | 0.06 | 0.04 | 0.01 | 0.02 |
| 0.45 | 0.34 | 0.31 | 0.45 | 0.26 | 0.22 | 0.76 | 0.26 | 0.24 | 0.09 | 0.45 | 0.09 | 0.15 | 0.03 | 0.04 |
| 0.50 | 0.56 | 0.52 | 0.54 | 0.29 | 0.23 | 0.87 | 0.29 | 0.57 | 0.19 | 0.43 | 0.10 | 0.31 | 0.04 | 0.05 |
| 0.55 | 0.73 | 0.71 | 0.44 | 0.27 | 0.21 | 0.89 | 0.27 | 0.76 | 0.25 | 0.35 | 0.09 | 0.34 | 0.05 | 0.04 |
| 0.60 | 0.81 | 0.80 | 0.31 | 0.21 | 0.18 | 0.90 | 0.23 | 0.83 | 0.24 | 0.31 | 0.06 | 0.28 | 0.04 | 0.02 |
| 0.65 | 0.83 | 0.83 | 0.27 | 0.20 | 0.18 | 0.90 | 0.22 | 0.85 | 0.22 | 0.31 | 0.03 | 0.27 | 0.03 | 0.01 |
| 0.70 | 0.79 | 0.81 | 0.26 | 0.22 | 0.21 | 0.87 | 0.23 | 0.85 | 0.24 | 0.28 | 0.01 | 0.29 | 0.01 | 0.03 |
| 0.75 | 0.67 | 0.71 | 0.18 | 0.18 | 0.19 | 0.79 | 0.19 | 0.80 | 0.24 | 0.18 | 0.04 | 0.24 | 0.01 | 0.19 |

| Pair | Mean ELF where the density is least |
| --- | --- |
| Cu–P | 0.41 |
| In–P | 0.42 |
| In–In | 0.45 |
| In–Cu | 0.28 |
| Cu–Cu | 0.23 |
| Li–P | 0.04 |
| Li–Cu | 0.04 |
| Na–P | 0.03 |
| Na–Cu | 0.03 |
| Li–In | 0.03 |
| Li–Li | 0.05 |
| Na–In | 0.03 |
| Na–Li | 0.04 |
| Na–Na | 0.04 |

Its maxima above 0.6 that lie over 0.45 Å from every nucleus mark bonding pairs, lone pairs, or the closed outer shell of an anion or a cation. One this close to a heavy atom can lie inside its core. In a void with almost no density the function is unreliable. Those over 0.5 Å beyond the nearest atom's covalent radius aren't listed. This is the highest beside each site.

| Nearest site | ELF | Fractional position | Distance (Å) | Next nearest | Its distance (Å) |
| --- | --- | --- | --- | --- | --- |
| P7 | 0.91 | 0.000 0.522 0.089 | 1.03 | Na1 | 2.14 |
| P1 | 0.91 | 0.000 0.956 0.156 | 0.91 | Li6 | 1.56 |
| P3 | 0.90 | 0.000 0.500 0.267 | 0.95 | Na6 | 2.38 |
| P9 | 0.90 | 0.000 0.000 0.422 | 0.98 | Na3 | 2.32 |
| P2 | 0.89 | 0.500 0.156 0.222 | 0.94 | Li2 | 1.77 |
| P12 | 0.89 | 0.500 0.789 0.989 | 1.03 | Li5 | 1.63 |
| P10 | 0.88 | 0.500 0.667 0.444 | 0.97 | Na7 | 1.99 |
| P6 | 0.88 | 0.500 0.422 0.956 | 0.81 | In1 | 1.82 |
| P11 | 0.87 | 0.792 0.489 0.600 | 0.91 | In10 | 1.82 |
| P8 | 0.86 | 0.458 0.700 0.244 | 0.93 | Cu8 | 2.25 |
| P5 | 0.86 | 0.167 0.044 0.622 | 0.86 | In5 | 1.89 |
| P4 | 0.86 | 0.500 0.311 0.433 | 0.93 | In2 | 1.92 |
| In5 | 0.61 | 0.500 0.889 0.611 | 1.69 | In9 | 1.77 |
| In10 | 0.60 | 0.458 0.378 0.733 | 1.51 | In4 | 1.87 |

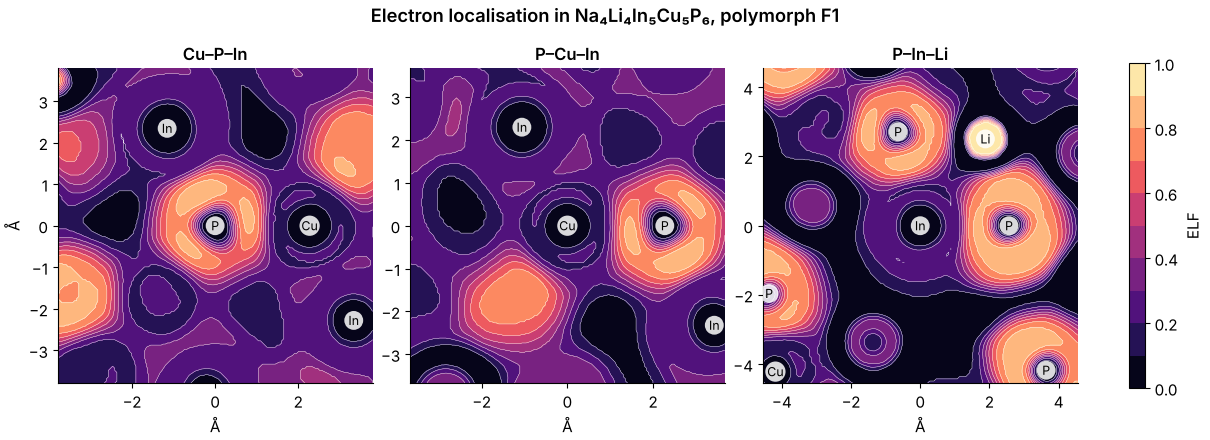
The electron localisation function of the valence electrons in planes through Cu–P–In, P–Cu–In and P–In–Li. Atoms within 0.35 Å of a plane are labelled, and values inside their cores mean nothing. Any specks or ragged edges where the density is low are numerical noise.

VASP averages an electron's electrostatic energy in the smooth density over a small sphere round each nucleus. Between atoms of one element, a lower energy tends to bind the core electrons more tightly. It isn't a core level, which also feels exchange and correlation, and the true shape of the atom's own shells inside its sphere. So calculated core levels can split by more or less. These are VASP's values in eV, with the atoms in order of atomic number.

```
 average (electrostatic) potential at core
       1 -41.5614       2 -41.9957       3 -41.7057       4 -41.1863       5 -41.3562
       6 -41.0952       7 -41.3774       8 -42.2670       9 -50.1340      10 -50.3057
      11 -50.1305      12 -50.4691      13 -50.1417      14 -50.0560      15 -50.0519
      16 -50.1348      17-132.7086      18-132.9820      19-132.5735      20-133.0612
      21-132.9920      22-133.1711      23-132.5604      24-132.7016      25-132.5696
      26-132.9706      27-133.0687      28-132.9942      29 -60.7065      30 -60.3492
      31 -60.4714      32 -60.5851      33 -60.3240      34 -60.4362      35 -60.5376
      36 -60.4553      37 -60.4820      38 -60.7855      39 -79.5017      40 -79.8237
      41 -79.4709      42 -79.3618      43 -79.6029      44 -79.3900      45 -79.8460
      46 -79.5867      47 -79.5910      48 -79.6307
```

| Site | Energy at the core (eV) | Below the element's mean (eV) | Madelung potential of the Bader charges (V) | Of the nominal charges (V) |
| --- | --- | --- | --- | --- |
| Na1 | -50.134 | -0.04 | -8.00 | -17.38 |
| Na2 | -50.306 | +0.13 | -5.97 | -25.11 |
| Na3 | -50.130 | -0.05 | -5.89 | -18.41 |
| Na4 | -50.469 | +0.29 | -4.10 | +7.49 |
| Na5 | -50.142 | -0.04 | -7.35 | -29.17 |
| Na6 | -50.056 | -0.12 | -8.24 | -28.31 |
| Na7 | -50.052 | -0.13 | -7.71 | -27.06 |
| Na8 | -50.135 | -0.04 | -4.86 | -8.67 |
| Li1 | -41.561 | -0.01 | -7.27 | -0.84 |
| Li2 | -41.996 | +0.43 | -7.67 | -22.48 |
| Li3 | -41.706 | +0.14 | -8.73 | -27.28 |
| Li4 | -41.186 | -0.38 | -8.02 | -12.90 |
| Li5 | -41.356 | -0.21 | -7.74 | -14.58 |
| Li6 | -41.095 | -0.47 | -7.87 | -26.65 |
| Li7 | -41.377 | -0.19 | -6.31 | +1.79 |
| Li8 | -42.267 | +0.70 | -5.10 | +17.07 |
| In1 | -79.502 | -0.08 | -3.21 | -4.90 |
| In2 | -79.824 | +0.24 | -7.41 | -32.76 |
| In3 | -79.471 | -0.11 | -0.57 | +20.20 |
| In4 | -79.362 | -0.22 | +0.42 | +17.00 |
| In5 | -79.603 | +0.02 | -0.03 | +9.78 |
| In6 | -79.390 | -0.19 | -3.06 | +19.21 |
| In7 | -79.846 | +0.27 | -6.35 | -29.38 |
| In8 | -79.587 | +0.01 | -0.81 | +10.74 |
| In9 | -79.591 | +0.01 | +1.54 | +8.95 |
| In10 | -79.631 | +0.05 | -2.14 | -6.44 |
| Cu1 | -60.706 | +0.19 | -1.61 | +5.67 |
| Cu2 | -60.349 | -0.16 | -3.97 | -1.33 |
| Cu3 | -60.471 | -0.04 | -5.15 | -13.60 |
| Cu4 | -60.585 | +0.07 | -1.41 | -18.88 |
| Cu5 | -60.324 | -0.19 | +1.50 | +17.17 |
| Cu6 | -60.436 | -0.08 | -2.01 | +1.16 |
| Cu7 | -60.538 | +0.02 | -3.05 | +0.11 |
| Cu8 | -60.455 | -0.06 | -1.98 | -26.44 |
| Cu9 | -60.482 | -0.03 | -4.33 | -18.16 |
| Cu10 | -60.785 | +0.27 | +5.08 | +14.14 |
| P1 | -132.709 | -0.15 | +10.19 | +26.02 |
| P2 | -132.982 | +0.12 | +8.18 | +14.73 |
| P3 | -132.573 | -0.29 | +12.11 | +1.62 |
| P4 | -133.061 | +0.20 | +11.43 | +13.40 |
| P5 | -132.992 | +0.13 | +11.03 | +33.28 |
| P6 | -133.171 | +0.31 | +6.56 | +33.05 |
| P7 | -132.560 | -0.30 | +11.51 | +17.37 |
| P8 | -132.702 | -0.16 | +12.33 | +9.36 |
| P9 | -132.570 | -0.29 | +14.23 | +8.05 |
| P10 | -132.971 | +0.11 | +8.39 | +14.05 |
| P11 | -133.069 | +0.21 | +8.31 | +20.61 |
| P12 | -132.994 | +0.13 | +12.77 | +41.27 |

The Madelung potentials are Ewald sums over point charges at the other nuclei. A higher one binds electrons more tightly, but it leaves out the atom's own charge and the shapes of its neighbours, so it need not follow small shifts. Their energy, E = ½ Σ qV, is -2.92 eV per atom with the Bader charges and -9.99 with the nominal ones.

## Thermal expansion and heat capacity of polymorph F1

The phonons here are calculated in the learned interatomic potential that was used for the structure search.

A harmonic crystal doesn't expand. A real one does because its frequencies change with strain, so that straining it can lower the phonons' free energy at the cost of some elastic energy. Two routes are taken. The first expands to first order about the static structure, which gives every direction. The second finds the least of the free energy over several volumes, which also gives the bulk modulus against temperature, but it keeps the static shape of the cell at each volume. Neither includes the change of frequency that the phonons' own amplitudes bring.

Polymorph F1's values are those of ordering F1-1 (Pm, 48 atoms) alone. It stands for 100% of the weight at 300 K, which is its own and that of any other orderings that weren't calculated and are assigned to it. It is periodic, so disorder among the sites isn't included.

### Polymorph F1

The ordering (Pm, 48 atoms) was taken from DFT and relaxed again in the learned potential, since phonons need a structure at rest in the forces that are used. Its volume went from 17.960 to 17.970 Å³ per atom, a change of 0.1%, and the furthest that an atom moved within the cell was 0.344 Å. The conventional cell is then a = 14.226, b = 4.037 and c = 15.021 Å, with α = 90.0°, β = 90.4° and γ = 90.0°.

The force constants come from moving each of the 48 atoms of the primitive cell by ±0.02 Å along three axes, in a supercell of 2592 atoms whose shortest repeat is 37.0 Å. On a mesh of 16×4×4 wave vectors, which avoids Γ, the frequencies reach 13.74 THz and average 5.70 THz. The lowest is 0.34 THz, so none is imaginary.

The mesh's modes are spread as follows, per atom of the crystal. Each mode is divided among the elements by their shares of its kinetic energy.

| Frequency (THz) | All | Li | Na | P | Cu | In |
| --- | --- | --- | --- | --- | --- | --- |
| 0.00 to 0.46 | 0.0013 | 0.0000 | 0.0001 | 0.0002 | 0.0003 | 0.0006 |
| 0.46 to 0.92 | 0.0091 | 0.0002 | 0.0006 | 0.0010 | 0.0026 | 0.0047 |
| 0.92 to 1.37 | 0.0693 | 0.0006 | 0.0033 | 0.0039 | 0.0235 | 0.0380 |
| 1.37 to 1.83 | 0.1204 | 0.0012 | 0.0053 | 0.0072 | 0.0395 | 0.0673 |
| 1.83 to 2.29 | 0.1774 | 0.0019 | 0.0089 | 0.0129 | 0.0579 | 0.0958 |
| 2.29 to 2.75 | 0.2354 | 0.0026 | 0.0166 | 0.0190 | 0.0966 | 0.1006 |
| 2.75 to 3.21 | 0.1951 | 0.0024 | 0.0173 | 0.0153 | 0.0721 | 0.0881 |
| 3.21 to 3.66 | 0.1631 | 0.0025 | 0.0306 | 0.0131 | 0.0696 | 0.0472 |
| 3.66 to 4.12 | 0.1880 | 0.0051 | 0.0625 | 0.0147 | 0.0667 | 0.0390 |
| 4.12 to 4.58 | 0.1797 | 0.0032 | 0.0805 | 0.0190 | 0.0456 | 0.0314 |
| 4.58 to 5.04 | 0.1727 | 0.0060 | 0.0667 | 0.0285 | 0.0438 | 0.0278 |
| 5.04 to 5.50 | 0.1595 | 0.0081 | 0.0701 | 0.0319 | 0.0238 | 0.0257 |
| 5.50 to 5.96 | 0.1323 | 0.0120 | 0.0708 | 0.0155 | 0.0180 | 0.0160 |
| 5.96 to 6.41 | 0.0833 | 0.0130 | 0.0309 | 0.0225 | 0.0095 | 0.0074 |
| 6.41 to 6.87 | 0.0459 | 0.0128 | 0.0052 | 0.0219 | 0.0033 | 0.0026 |
| 6.87 to 7.33 | 0.1047 | 0.0251 | 0.0145 | 0.0530 | 0.0071 | 0.0050 |
| 7.33 to 7.79 | 0.1270 | 0.0300 | 0.0064 | 0.0764 | 0.0074 | 0.0067 |
| 7.79 to 8.25 | 0.1196 | 0.0263 | 0.0035 | 0.0774 | 0.0057 | 0.0067 |
| 8.25 to 8.70 | 0.1099 | 0.0357 | 0.0018 | 0.0619 | 0.0066 | 0.0038 |
| 8.70 to 9.16 | 0.1011 | 0.0208 | 0.0014 | 0.0699 | 0.0064 | 0.0026 |
| 9.16 to 9.62 | 0.1141 | 0.0242 | 0.0013 | 0.0796 | 0.0055 | 0.0034 |
| 9.62 to 10.08 | 0.0820 | 0.0333 | 0.0004 | 0.0431 | 0.0038 | 0.0015 |
| 10.08 to 10.54 | 0.0539 | 0.0305 | 0.0002 | 0.0203 | 0.0020 | 0.0008 |
| 10.54 to 10.99 | 0.0521 | 0.0264 | 0.0001 | 0.0202 | 0.0049 | 0.0004 |
| 10.99 to 11.45 | 0.0573 | 0.0457 | 0.0007 | 0.0089 | 0.0011 | 0.0009 |
| 11.45 to 11.91 | 0.0417 | 0.0351 | 0.0004 | 0.0053 | 0.0008 | 0.0002 |
| 11.91 to 12.37 | 0.0208 | 0.0180 | 0.0000 | 0.0024 | 0.0004 | 0.0001 |
| 12.37 to 12.83 | 0.0208 | 0.0196 | 0.0000 | 0.0010 | 0.0002 | 0.0001 |
| 12.83 to 13.29 | 0.0417 | 0.0381 | 0.0000 | 0.0032 | 0.0001 | 0.0002 |
| 13.29 to 13.74 | 0.0208 | 0.0198 | 0.0000 | 0.0007 | 0.0002 | 0.0001 |

#### Heat capacity and entropy

With x = hν/kT, a mode adds k·x²eˣ/(eˣ − 1)² to the heat capacity, k[x/(eˣ − 1) − ln(1 − e⁻ˣ)] to the entropy, and hν/2 + kT ln(1 − e⁻ˣ) to the free energy. These are averaged over the mesh, and given per atom. The mean square frequency is 42.17 THz², which corresponds to a Debye temperature of (h/k)·√(5⟨ν²⟩/3) = 402 K.

| T (K) | Free energy (meV) | Energy (meV) | Entropy (k) | Cv (k) | Cv (J/(g K)) |
| --- | --- | --- | --- | --- | --- |
| 0 | 35.35 | 35.35 | 0.0000 | 0.0000 | 0.0000 |
| 30 | 35.25 | 35.64 | 0.1536 | 0.3733 | 0.0622 |
| 40 | 35.06 | 36.07 | 0.2940 | 0.6147 | 0.1024 |
| 50 | 34.73 | 36.70 | 0.4566 | 0.8485 | 0.1414 |
| 75 | 33.28 | 39.10 | 0.9003 | 1.3543 | 0.2257 |
| 100 | 30.85 | 42.45 | 1.3457 | 1.7425 | 0.2904 |
| 125 | 27.50 | 46.53 | 1.7671 | 2.0301 | 0.3383 |
| 150 | 23.26 | 51.14 | 2.1569 | 2.2405 | 0.3734 |
| 200 | 12.45 | 61.43 | 2.8421 | 2.5099 | 0.4183 |
| 250 | −1.07 | 72.61 | 3.4201 | 2.6631 | 0.4438 |
| 300 | −16.90 | 84.30 | 3.9146 | 2.7562 | 0.4593 |
| 350 | −34.71 | 96.31 | 4.3443 | 2.8162 | 0.4693 |
| 400 | −54.27 | 108.54 | 4.7231 | 2.8568 | 0.4761 |
| 450 | −75.36 | 120.91 | 5.0614 | 2.8855 | 0.4809 |
| 500 | −97.83 | 133.39 | 5.3665 | 2.9065 | 0.4844 |
| 600 | −146.44 | 158.57 | 5.8991 | 2.9343 | 0.4890 |
| 700 | −199.28 | 183.93 | 6.3528 | 2.9514 | 0.4919 |
| 800 | −255.76 | 209.42 | 6.7477 | 2.9626 | 0.4937 |
| 900 | −315.44 | 234.98 | 7.0971 | 2.9704 | 0.4950 |
| 1000 | −377.97 | 260.61 | 7.4104 | 2.9759 | 0.4960 |

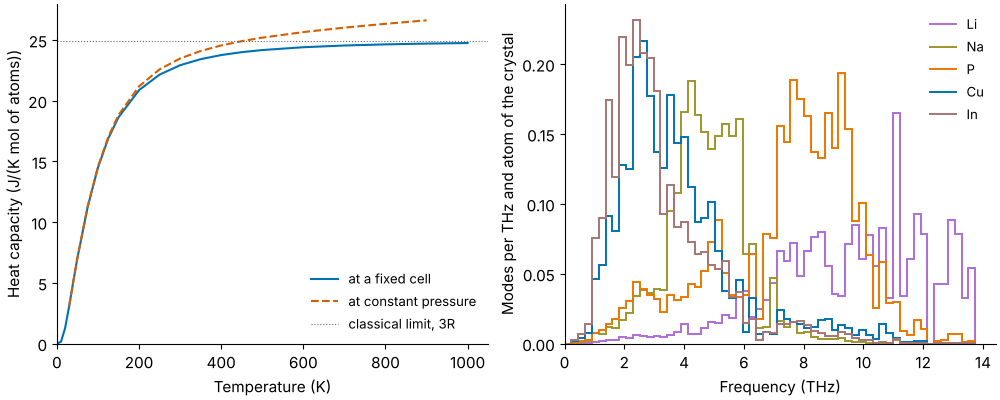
The lattice's heat capacity in F1 (left), and the density of the phonons from which it comes, divided among the elements by their shares of each mode's kinetic energy (right). The curve at constant pressure ends before the strain from warming passes 1.7% in the mean or 3% in one direction.

#### Stiffness

The cell was strained by ±0.6% in each of the six Voigt directions, with shears as engineering strains, and its atoms were relaxed each time. x, y and z are the Cartesian axes in which the conventional cell's unit vectors are a = (−1.000, 0.000, −0.005), b = (0.000, 1.000, 0.000), c = (0.012, 0.000, −1.000). Stresses are in GPa, and positive in tension.

| Strain | xx | yy | zz | yz | xz | xy | Energy (meV/atom) | Largest shift (Å) |
| --- | --- | --- | --- | --- | --- | --- | --- | --- |
| +xx | 0.561 | 0.169 | 0.226 | 0.000 | 0.005 | 0.000 | 0.190 | 0.026 |
| −xx | −0.583 | −0.179 | −0.236 | 0.000 | −0.004 | 0.000 | 0.194 | 0.026 |
| +yy | 0.172 | 0.721 | 0.152 | 0.000 | −0.002 | 0.000 | 0.245 | 0.011 |
| −yy | −0.178 | −0.747 | −0.160 | 0.000 | 0.001 | 0.000 | 0.251 | 0.011 |
| +zz | 0.226 | 0.152 | 0.528 | 0.000 | 0.024 | 0.000 | 0.180 | 0.023 |
| −zz | −0.235 | −0.160 | −0.553 | 0.000 | −0.024 | 0.000 | 0.186 | 0.023 |
| +yz | −0.001 | −0.002 | −0.001 | 0.161 | 0.000 | 0.020 | 0.055 | 0.028 |
| −yz | −0.001 | −0.002 | −0.001 | −0.161 | 0.000 | −0.020 | 0.055 | 0.028 |
| +xz | 0.004 | −0.003 | 0.022 | 0.000 | 0.203 | 0.000 | 0.069 | 0.012 |
| −xz | −0.006 | 0.000 | −0.026 | 0.000 | −0.201 | 0.000 | 0.069 | 0.013 |
| +xy | −0.001 | −0.002 | −0.001 | 0.020 | −0.001 | 0.145 | 0.050 | 0.030 |
| −xy | −0.001 | −0.002 | −0.001 | −0.020 | −0.001 | −0.145 | 0.050 | 0.030 |

Each column of the stiffness is the difference between two such stresses over 0.012. So C₁₁ = (0.561 − (−0.583))/0.012 = 95.4 GPa. Making the matrix symmetric and giving it the relaxed structure's symmetry changes no entry by more than 0.1 GPa.

| C (GPa) | xx | yy | zz | yz | xz | xy |
| --- | --- | --- | --- | --- | --- | --- |
| xx | 95.4 | 29.1 | 38.5 | 0.0 | 0.7 | 0.0 |
| yy | 29.1 | 122.3 | 26.0 | 0.0 | −0.2 | 0.0 |
| zz | 38.5 | 26.0 | 90.0 | 0.0 | 4.0 | 0.0 |
| yz | 0.0 | 0.0 | 0.0 | 26.8 | 0.0 | 3.3 |
| xz | 0.7 | −0.2 | 4.0 | 0.0 | 33.6 | 0.0 |
| xy | 0.0 | 0.0 | 0.0 | 3.3 | 0.0 | 24.1 |

Its least eigenvalue is 21.9 GPa, so it resists every strain. Its inverse is the compliance S, and one over the sum of S's upper left nine entries is the static bulk modulus under even pressure, 54.5 GPa.

#### Grüneisen parameters

The force constants were calculated again in each of the twelve strained cells. A mode with eigenvector e and angular frequency ω then has γᵢ = −⟨e|∂D/∂εᵢ|e⟩/(2ω²) = −∂ln ω/∂εᵢ, where D is the dynamical matrix, and its volume parameter is the mean of γ along x, y and z. The optical modes at Γ are these. Each tensor is given the relaxed structure's symmetry, since a supercell can have less. Modes within 0.005 THz share their mean. No separate long-range electric term is added to the phonons, so the splitting of longitudinal from transverse optical modes is missing at Γ and rough near it.

| Mode | THz | Mostly | γ xx | γ yy | γ zz | γ volume |
| --- | --- | --- | --- | --- | --- | --- |
| 4 | 1.02 | Cu 48% | −0.81 | 14.23 | 1.66 | 5.03 |
| 5 | 1.12 | In 56% | −0.20 | 2.07 | 0.12 | 0.67 |
| 6 | 1.22 | In 58% | 0.16 | 3.77 | 0.63 | 1.52 |
| 7 | 1.40 | In 54% | 0.02 | 1.34 | 2.35 | 1.24 |
| 8 | 1.43 | In 45% | 1.51 | 0.93 | 2.55 | 1.66 |
| 9 | 1.48 | In 42% | −1.10 | 4.81 | 2.42 | 2.04 |
| 10 | 1.50 | In 43% | 0.35 | 1.54 | 2.19 | 1.36 |
| 11 | 1.59 | Cu 45% | 0.89 | 1.35 | 1.51 | 1.25 |
| 12 | 1.63 | In 52% | −0.24 | 2.85 | 1.21 | 1.27 |
| 13 | 1.69 | In 51% | 1.58 | 5.71 | 1.46 | 2.91 |
| 14 | 1.76 | In 67% | 0.40 | 2.06 | 0.96 | 1.14 |
| 15 | 1.82 | In 72% | 0.35 | 0.68 | 0.85 | 0.63 |
| 16 | 1.84 | In 53% | 0.94 | 1.71 | 2.09 | 1.58 |
| 17 | 1.92 | In 44% | 0.79 | 1.79 | 2.20 | 1.59 |
| 18 | 1.97 | In 53% | 0.16 | 1.70 | 0.88 | 0.91 |
| 19 | 2.01 | In 59% | 0.91 | 2.02 | 1.93 | 1.62 |
| 20 | 2.08 | Cu 71% | −0.41 | 1.45 | 1.96 | 1.00 |
| 21 | 2.14 | In 52% | −0.42 | 2.43 | 1.85 | 1.29 |
| 22 | 2.21 | In 52% | 1.02 | 2.03 | 1.80 | 1.62 |
| 23 | 2.28 | In 51% | 1.49 | 1.45 | 2.35 | 1.77 |
| 24 | 2.29 | Cu 56% | 0.24 | 3.40 | 0.79 | 1.48 |
| 25 | 2.42 | Cu 49% | 0.97 | 1.99 | 1.22 | 1.39 |
| 26 | 2.43 | Cu 49% | 0.97 | 1.99 | 1.22 | 1.39 |
| 27 | 2.45 | Cu 57% | 0.06 | 2.76 | 1.04 | 1.29 |
| 28 | 2.50 | Cu 48% | 1.29 | 1.17 | 1.68 | 1.38 |
| 29 | 2.55 | Cu 47% | 1.98 | 1.72 | 2.21 | 1.97 |
| 30 | 2.58 | Cu 64% | 0.81 | 0.69 | 1.47 | 0.99 |
| 31 | 2.64 | Cu 52% | 1.75 | 1.96 | 2.42 | 2.04 |
| 32 | 2.66 | Cu 42% | 0.74 | 2.39 | 0.57 | 1.24 |
| 33 | 2.67 | In 52% | 1.46 | 0.81 | 2.61 | 1.62 |
| 34 | 2.75 | In 46% | 1.43 | 0.90 | 2.67 | 1.67 |
| 35 | 2.78 | In 55% | 1.29 | 1.57 | 0.54 | 1.13 |
| 36 | 2.80 | Cu 61% | 1.93 | 1.53 | 1.57 | 1.68 |
| 37 | 2.82 | Cu 42% | 1.09 | 2.57 | 1.14 | 1.60 |
| 38 | 2.88 | In 50% | 2.19 | 1.58 | 1.14 | 1.64 |
| 39 | 2.88 | In 46% | 0.87 | 1.49 | 0.63 | 1.00 |
| 40 | 2.97 | In 49% | 2.06 | 0.90 | 1.33 | 1.43 |
| 41 | 3.00 | In 60% | 2.51 | 1.73 | 1.61 | 1.95 |
| 42 | 3.07 | Cu 50% | 0.93 | 3.21 | 1.04 | 1.73 |
| 43 | 3.17 | In 45% | 1.46 | 1.10 | 1.71 | 1.42 |
| 44 | 3.24 | Cu 46% | 2.01 | 1.55 | 1.89 | 1.82 |
| 45 | 3.40 | In 47% | 1.30 | 1.77 | 2.02 | 1.70 |
| 46 | 3.48 | In 41% | 1.95 | 1.29 | 1.77 | 1.67 |
| 47 | 3.53 | In 41% | 2.04 | 1.86 | 1.74 | 1.88 |
| 48 | 3.54 | Cu 48% | −0.26 | 2.13 | 2.26 | 1.38 |
| 49 | 3.61 | Cu 46% | 2.14 | 1.20 | 1.74 | 1.69 |
| 50 | 3.66 | Cu 52% | 2.15 | 1.87 | 1.75 | 1.93 |
| 51 | 3.73 | Na 57% | 1.37 | 2.37 | 0.89 | 1.54 |
| 52 | 3.78 | In 35% | 1.73 | 1.52 | 1.18 | 1.48 |
| 53 | 3.87 | Na 46% | 1.66 | 1.51 | 1.83 | 1.67 |
| 54 | 3.92 | Na 52% | 1.92 | 2.31 | 1.60 | 1.94 |
| 55 | 3.92 | Na 40% | 1.92 | 2.31 | 1.60 | 1.94 |
| 56 | 4.00 | Na 33% | 1.12 | 3.47 | 0.78 | 1.79 |
| 57 | 4.02 | Na 42% | 1.85 | 1.02 | 1.71 | 1.53 |
| 58 | 4.04 | Na 83% | 1.01 | 1.57 | 2.80 | 1.79 |
| 59 | 4.15 | Na 44% | 1.32 | 1.11 | 1.90 | 1.44 |
| 60 | 4.24 | In 42% | 2.17 | 1.67 | 1.58 | 1.81 |
| 61 | 4.27 | Na 49% | 1.67 | 2.06 | 1.46 | 1.73 |
| 62 | 4.35 | Na 43% | 1.97 | 1.44 | 1.74 | 1.72 |
| 63 | 4.38 | Na 92% | 1.75 | 2.41 | 1.80 | 1.99 |
| 64 | 4.45 | Na 40% | 2.23 | 1.49 | 2.29 | 2.00 |
| 65 | 4.47 | In 34% | 2.21 | 1.14 | 1.99 | 1.78 |
| 66 | 4.56 | Na 51% | 1.08 | 1.31 | 2.39 | 1.59 |
| 67 | 4.61 | Na 93% | 1.36 | 2.18 | 1.66 | 1.73 |
| 68 | 4.64 | Na 30% | 1.74 | 0.83 | 2.06 | 1.54 |
| 69 | 4.67 | Na 68% | 1.21 | 3.09 | 1.37 | 1.89 |
| 70 | 4.73 | Na 46% | 1.95 | 1.02 | 1.29 | 1.42 |
| 71 | 4.85 | Cu 34% | 1.90 | 1.08 | 2.03 | 1.67 |
| 72 | 4.94 | Cu 35% | 1.54 | 2.19 | 1.83 | 1.85 |
| 73 | 4.98 | Na 52% | 1.26 | 2.25 | 1.40 | 1.63 |
| 74 | 5.00 | Cu 33% | 1.82 | 1.33 | 1.91 | 1.69 |
| 75 | 5.06 | P 52% | 1.48 | 0.85 | 1.69 | 1.34 |
| 76 | 5.15 | P 59% | 1.73 | 0.65 | 1.79 | 1.39 |
| 77 | 5.22 | Na 54% | 0.87 | 3.13 | 0.33 | 1.44 |
| 78 | 5.26 | P 38% | 1.92 | 0.98 | 1.54 | 1.48 |
| 79 | 5.29 | In 35% | 1.57 | 1.28 | 1.97 | 1.61 |
| 80 | 5.34 | Na 67% | 1.66 | 0.99 | 1.84 | 1.50 |
| 81 | 5.42 | Na 44% | 1.82 | 1.02 | 1.28 | 1.37 |
| 82 | 5.43 | P 43% | 1.28 | 1.54 | 1.75 | 1.52 |
| 83 | 5.57 | Na 66% | 1.95 | 0.92 | 1.52 | 1.46 |
| 84 | 5.69 | Na 65% | 1.56 | 1.02 | 1.63 | 1.40 |
| 85 | 5.84 | Na 68% | 1.67 | 1.41 | 1.69 | 1.59 |
| 86 | 5.87 | Na 50% | 1.93 | 1.37 | 1.64 | 1.65 |
| 87 | 5.93 | Li 57% | 1.04 | 3.66 | 1.22 | 1.97 |
| 88 | 6.00 | Na 65% | 1.38 | 1.34 | 1.89 | 1.53 |
| 89 | 6.30 | Na 40% | 2.13 | 1.00 | 1.46 | 1.53 |
| 90 | 6.35 | Na 54% | 2.03 | 1.04 | 1.68 | 1.58 |
| 91 | 6.44 | P 42% | 1.39 | 0.71 | 2.17 | 1.42 |
| 92 | 6.73 | P 72% | 1.43 | 0.74 | 1.51 | 1.23 |
| 93 | 6.94 | P 54% | 1.40 | 1.03 | 1.65 | 1.36 |
| 94 | 6.97 | Na 43% | 1.28 | 1.23 | 1.71 | 1.41 |
| 95 | 7.06 | P 57% | 0.29 | 3.48 | 1.10 | 1.63 |
| 96 | 7.10 | Li 60% | 1.52 | 1.38 | 1.33 | 1.41 |
| 97 | 7.29 | P 71% | 0.37 | 2.15 | 1.36 | 1.29 |
| 98 | 7.33 | Li 39% | 1.72 | 0.94 | 1.33 | 1.33 |
| 99 | 7.35 | P 80% | 1.15 | 1.67 | 0.49 | 1.10 |
| 100 | 7.38 | P 66% | 0.25 | 3.05 | 1.21 | 1.50 |
| 101 | 7.44 | P 61% | 0.98 | 0.91 | 2.01 | 1.30 |
| 102 | 7.49 | P 45% | 0.42 | 3.30 | 1.03 | 1.58 |
| 103 | 7.50 | Li 39% | 1.72 | 1.04 | 1.72 | 1.49 |
| 104 | 7.52 | P 62% | 1.41 | 0.85 | 1.85 | 1.37 |
| 105 | 7.70 | P 58% | 1.19 | 0.72 | 1.84 | 1.25 |
| 106 | 7.79 | P 63% | 1.62 | 1.10 | 1.39 | 1.37 |
| 107 | 7.87 | P 75% | 1.06 | 2.35 | 0.19 | 1.20 |
| 108 | 7.92 | P 65% | 1.37 | 1.08 | 1.25 | 1.24 |
| 109 | 8.00 | P 67% | 1.41 | 1.30 | 1.07 | 1.26 |
| 110 | 8.06 | P 75% | 1.45 | 2.59 | 0.71 | 1.59 |
| 111 | 8.19 | P 70% | 1.72 | 1.27 | 1.05 | 1.35 |
| 112 | 8.35 | P 69% | 1.11 | 2.75 | 1.46 | 1.77 |
| 113 | 8.38 | P 70% | 1.77 | 1.33 | 1.36 | 1.49 |
| 114 | 8.57 | P 60% | 0.96 | 2.51 | 0.75 | 1.41 |
| 115 | 8.64 | P 52% | 1.25 | 1.99 | 1.42 | 1.55 |
| 116 | 8.64 | P 70% | 1.25 | 1.99 | 1.42 | 1.55 |
| 117 | 8.67 | Li 50% | 0.95 | 1.04 | 1.36 | 1.12 |
| 118 | 8.75 | P 52% | 1.06 | 1.68 | 1.12 | 1.29 |
| 119 | 8.76 | P 54% | 1.06 | 1.68 | 1.12 | 1.29 |
| 120 | 8.84 | P 53% | 1.00 | 1.18 | 1.57 | 1.25 |
| 121 | 9.07 | P 64% | 1.40 | 0.91 | 1.68 | 1.33 |
| 122 | 9.26 | P 75% | 1.58 | 1.15 | 1.47 | 1.40 |
| 123 | 9.36 | P 71% | 1.28 | 1.12 | 1.62 | 1.34 |
| 124 | 9.51 | P 69% | 1.59 | 1.08 | 1.44 | 1.37 |
| 125 | 9.55 | P 71% | 1.71 | 0.94 | 1.65 | 1.43 |
| 126 | 9.68 | P 61% | 0.90 | 0.97 | 1.69 | 1.19 |
| 127 | 9.76 | P 51% | 0.78 | 3.43 | 0.61 | 1.60 |
| 128 | 9.82 | Li 72% | 1.81 | 0.39 | 1.18 | 1.13 |
| 129 | 10.15 | Li 50% | 1.55 | 0.63 | 1.02 | 1.06 |
| 130 | 10.17 | Li 86% | 0.60 | 3.36 | 0.80 | 1.59 |
| 131 | 10.31 | P 63% | 2.31 | 0.79 | 1.15 | 1.42 |
| 132 | 10.40 | Li 78% | 0.32 | 2.92 | 1.66 | 1.64 |
| 133 | 10.62 | P 68% | 1.66 | 2.80 | −0.94 | 1.17 |
| 134 | 10.65 | Li 81% | 0.77 | 2.96 | 0.97 | 1.56 |
| 135 | 10.77 | Li 85% | 1.53 | 0.62 | 2.17 | 1.44 |
| 136 | 11.08 | Li 64% | 0.92 | 2.95 | 0.20 | 1.36 |
| 137 | 11.15 | Li 90% | 1.21 | 1.01 | 2.28 | 1.50 |
| 138 | 11.79 | Li 89% | 1.66 | 0.62 | 0.55 | 0.94 |
| 139 | 11.81 | Li 87% | 0.92 | 0.14 | 2.16 | 1.07 |
| 140 | 12.11 | Li 87% | 1.96 | 0.63 | 1.54 | 1.38 |
| 141 | 12.45 | Li 95% | 0.34 | 2.93 | 1.24 | 1.50 |
| 142 | 12.85 | Li 93% | 1.42 | 0.66 | 1.02 | 1.03 |
| 143 | 13.07 | Li 89% | 1.80 | 1.29 | 1.61 | 1.57 |
| 144 | 13.74 | Li 95% | 1.89 | 0.58 | 0.66 | 1.04 |

Over the whole mesh, with the branches numbered by frequency at each wave vector:

| Branch | Range (THz) | Mean γ | Its standard deviation | Heat capacity at 300 K (k) | Mostly |
| --- | --- | --- | --- | --- | --- |
| 1 | 0.34 to 1.09 | 0.57 | 1.08 | 0.998 | In 58% |
| 2 | 0.40 to 1.28 | 0.79 | 0.42 | 0.997 | In 53% |
| 3 | 0.61 to 1.44 | 1.40 | 0.31 | 0.997 | In 60% |
| 4 | 1.00 to 1.49 | 1.40 | 0.44 | 0.996 | In 62% |
| 5 | 1.11 to 1.57 | 1.55 | 0.35 | 0.996 | In 57% |
| 6 | 1.19 to 1.71 | 1.26 | 0.22 | 0.995 | In 51% |
| 7 | 1.25 to 1.85 | 1.23 | 0.34 | 0.994 | In 58% |
| 8 | 1.34 to 1.90 | 1.44 | 0.37 | 0.994 | In 53% |
| 9 | 1.42 to 1.96 | 1.55 | 0.23 | 0.994 | In 55% |
| 10 | 1.51 to 1.99 | 1.42 | 0.15 | 0.993 | In 55% |
| 11 | 1.56 to 2.08 | 1.35 | 0.16 | 0.993 | In 56% |
| 12 | 1.63 to 2.15 | 1.32 | 0.16 | 0.992 | In 54% |
| 13 | 1.70 to 2.19 | 1.21 | 0.26 | 0.992 | In 50% |
| 14 | 1.74 to 2.25 | 1.24 | 0.16 | 0.991 | In 59% |
| 15 | 1.81 to 2.33 | 1.19 | 0.15 | 0.991 | In 53% |
| 16 | 1.86 to 2.38 | 1.21 | 0.18 | 0.990 | In 53% |
| 17 | 1.91 to 2.40 | 1.27 | 0.15 | 0.990 | In 52% |
| 18 | 1.98 to 2.43 | 1.28 | 0.13 | 0.989 | In 44% |
| 19 | 2.03 to 2.47 | 1.23 | 0.15 | 0.989 | In 51% |
| 20 | 2.08 to 2.50 | 1.15 | 0.16 | 0.988 | In 47% |
| 21 | 2.11 to 2.53 | 1.22 | 0.15 | 0.988 | In 46% |
| 22 | 2.16 to 2.55 | 1.19 | 0.24 | 0.988 | In 43% |
| 23 | 2.22 to 2.61 | 1.23 | 0.25 | 0.987 | In 45% |
| 24 | 2.28 to 2.64 | 1.28 | 0.20 | 0.987 | In 43% |
| 25 | 2.31 to 2.67 | 1.38 | 0.15 | 0.986 | In 44% |
| 26 | 2.35 to 2.73 | 1.36 | 0.17 | 0.986 | Cu 43% |
| 27 | 2.42 to 2.76 | 1.30 | 0.13 | 0.985 | Cu 45% |
| 28 | 2.46 to 2.81 | 1.29 | 0.21 | 0.985 | In 44% |
| 29 | 2.48 to 2.86 | 1.23 | 0.27 | 0.984 | Cu 44% |
| 30 | 2.52 to 2.89 | 1.24 | 0.20 | 0.984 | In 44% |
| 31 | 2.58 to 2.93 | 1.37 | 0.25 | 0.983 | In 49% |
| 32 | 2.66 to 2.98 | 1.47 | 0.11 | 0.983 | Cu 42% |
| 33 | 2.68 to 3.03 | 1.44 | 0.13 | 0.982 | In 46% |
| 34 | 2.72 to 3.08 | 1.42 | 0.13 | 0.982 | In 51% |
| 35 | 2.78 to 3.12 | 1.47 | 0.18 | 0.981 | In 43% |
| 36 | 2.81 to 3.19 | 1.47 | 0.16 | 0.980 | In 47% |
| 37 | 2.82 to 3.23 | 1.50 | 0.14 | 0.980 | In 46% |
| 38 | 2.85 to 3.31 | 1.46 | 0.13 | 0.979 | Cu 40% |
| 39 | 2.89 to 3.44 | 1.56 | 0.21 | 0.978 | Cu 47% |
| 40 | 2.91 to 3.48 | 1.65 | 0.20 | 0.978 | Cu 45% |
| 41 | 3.01 to 3.49 | 1.66 | 0.10 | 0.977 | Cu 43% |
| 42 | 3.08 to 3.53 | 1.60 | 0.12 | 0.976 | Cu 41% |
| 43 | 3.10 to 3.58 | 1.57 | 0.11 | 0.975 | Cu 38% |
| 44 | 3.21 to 3.61 | 1.57 | 0.10 | 0.975 | Cu 39% |
| 45 | 3.35 to 3.66 | 1.58 | 0.16 | 0.974 | Cu 42% |
| 46 | 3.46 to 3.73 | 1.58 | 0.10 | 0.973 | Cu 43% |
| 47 | 3.53 to 3.77 | 1.69 | 0.11 | 0.972 | Cu 40% |
| 48 | 3.55 to 3.80 | 1.69 | 0.12 | 0.971 | Cu 41% |
| 49 | 3.59 to 3.86 | 1.67 | 0.15 | 0.970 | Cu 40% |
| 50 | 3.64 to 3.93 | 1.66 | 0.14 | 0.969 | Cu 44% |
| 51 | 3.73 to 3.97 | 1.57 | 0.14 | 0.969 | Na 39% |
| 52 | 3.76 to 4.05 | 1.63 | 0.11 | 0.968 | Cu 36% |
| 53 | 3.85 to 4.10 | 1.66 | 0.11 | 0.967 | Cu 40% |
| 54 | 3.91 to 4.17 | 1.80 | 0.15 | 0.966 | Na 44% |
| 55 | 3.94 to 4.22 | 1.85 | 0.16 | 0.965 | Na 37% |
| 56 | 3.99 to 4.27 | 1.78 | 0.16 | 0.965 | Na 46% |
| 57 | 4.03 to 4.31 | 1.69 | 0.15 | 0.964 | Na 46% |
| 58 | 4.05 to 4.39 | 1.59 | 0.13 | 0.963 | Na 47% |
| 59 | 4.12 to 4.42 | 1.61 | 0.12 | 0.962 | Na 44% |
| 60 | 4.19 to 4.47 | 1.69 | 0.11 | 0.962 | Na 39% |
| 61 | 4.25 to 4.50 | 1.64 | 0.10 | 0.961 | Na 48% |
| 62 | 4.28 to 4.54 | 1.63 | 0.13 | 0.960 | Na 45% |
| 63 | 4.36 to 4.60 | 1.67 | 0.18 | 0.959 | Na 48% |
| 64 | 4.40 to 4.67 | 1.65 | 0.16 | 0.957 | Na 45% |
| 65 | 4.47 to 4.76 | 1.71 | 0.19 | 0.956 | Na 32% |
| 66 | 4.56 to 4.78 | 1.64 | 0.06 | 0.955 | Na 45% |
| 67 | 4.59 to 4.82 | 1.66 | 0.06 | 0.954 | Na 41% |
| 68 | 4.66 to 4.87 | 1.72 | 0.06 | 0.953 | Na 47% |
| 69 | 4.68 to 4.94 | 1.66 | 0.07 | 0.952 | Na 41% |
| 70 | 4.70 to 4.97 | 1.61 | 0.08 | 0.951 | Na 38% |
| 71 | 4.87 to 5.02 | 1.56 | 0.10 | 0.950 | Na 36% |
| 72 | 4.92 to 5.07 | 1.61 | 0.11 | 0.949 | Na 35% |
| 73 | 4.96 to 5.12 | 1.64 | 0.10 | 0.948 | Na 39% |
| 74 | 4.98 to 5.17 | 1.63 | 0.08 | 0.947 | Na 42% |
| 75 | 5.06 to 5.22 | 1.55 | 0.16 | 0.945 | Na 42% |
| 76 | 5.11 to 5.29 | 1.52 | 0.09 | 0.944 | Na 35% |
| 77 | 5.23 to 5.41 | 1.40 | 0.08 | 0.943 | Na 33% |
| 78 | 5.24 to 5.51 | 1.41 | 0.09 | 0.941 | Na 50% |
| 79 | 5.27 to 5.56 | 1.48 | 0.13 | 0.940 | Na 57% |
| 80 | 5.34 to 5.61 | 1.41 | 0.07 | 0.939 | Na 49% |
| 81 | 5.38 to 5.65 | 1.43 | 0.09 | 0.938 | Na 56% |
| 82 | 5.43 to 5.71 | 1.44 | 0.09 | 0.936 | Na 50% |
| 83 | 5.57 to 5.75 | 1.50 | 0.07 | 0.934 | Na 50% |
| 84 | 5.66 to 5.77 | 1.46 | 0.07 | 0.933 | Na 51% |
| 85 | 5.78 to 5.94 | 1.61 | 0.07 | 0.931 | Na 51% |
| 86 | 5.80 to 5.97 | 1.57 | 0.12 | 0.930 | Na 59% |
| 87 | 5.85 to 6.00 | 1.56 | 0.19 | 0.928 | Na 55% |
| 88 | 5.97 to 6.11 | 1.60 | 0.14 | 0.926 | Na 41% |
| 89 | 6.11 to 6.31 | 1.48 | 0.07 | 0.922 | P 34% |
| 90 | 6.24 to 6.39 | 1.64 | 0.09 | 0.920 | Na 48% |
| 91 | 6.31 to 6.51 | 1.35 | 0.08 | 0.917 | P 43% |
| 92 | 6.59 to 6.74 | 1.33 | 0.05 | 0.911 | Li 45% |
| 93 | 6.80 to 6.94 | 1.50 | 0.07 | 0.906 | P 60% |
| 94 | 6.89 to 6.98 | 1.32 | 0.06 | 0.904 | Na 45% |
| 95 | 7.04 to 7.13 | 1.23 | 0.18 | 0.900 | P 46% |
| 96 | 7.12 to 7.23 | 1.27 | 0.13 | 0.897 | P 50% |
| 97 | 7.23 to 7.29 | 1.31 | 0.05 | 0.895 | P 57% |
| 98 | 7.27 to 7.36 | 1.28 | 0.09 | 0.893 | P 58% |
| 99 | 7.34 to 7.46 | 1.37 | 0.07 | 0.891 | P 57% |
| 100 | 7.39 to 7.60 | 1.40 | 0.08 | 0.889 | P 64% |
| 101 | 7.44 to 7.62 | 1.43 | 0.09 | 0.887 | P 62% |
| 102 | 7.48 to 7.70 | 1.38 | 0.08 | 0.885 | P 59% |
| 103 | 7.50 to 7.80 | 1.32 | 0.10 | 0.883 | P 58% |
| 104 | 7.55 to 7.85 | 1.32 | 0.05 | 0.881 | P 67% |
| 105 | 7.66 to 7.96 | 1.33 | 0.05 | 0.879 | P 66% |
| 106 | 7.72 to 8.13 | 1.30 | 0.08 | 0.876 | P 64% |
| 107 | 7.85 to 8.14 | 1.29 | 0.07 | 0.874 | P 65% |
| 108 | 7.90 to 8.18 | 1.28 | 0.07 | 0.872 | P 59% |
| 109 | 7.99 to 8.26 | 1.27 | 0.08 | 0.870 | P 60% |
| 110 | 8.11 to 8.32 | 1.45 | 0.22 | 0.867 | P 61% |
| 111 | 8.18 to 8.36 | 1.43 | 0.15 | 0.865 | P 62% |
| 112 | 8.34 to 8.43 | 1.55 | 0.20 | 0.863 | P 57% |
| 113 | 8.37 to 8.63 | 1.46 | 0.16 | 0.858 | P 55% |
| 114 | 8.50 to 8.71 | 1.32 | 0.12 | 0.856 | P 57% |
| 115 | 8.60 to 8.86 | 1.31 | 0.13 | 0.852 | P 60% |
| 116 | 8.64 to 8.93 | 1.35 | 0.04 | 0.850 | P 71% |
| 117 | 8.68 to 9.08 | 1.40 | 0.06 | 0.848 | P 71% |
| 118 | 8.74 to 9.14 | 1.36 | 0.10 | 0.846 | P 70% |
| 119 | 8.78 to 9.17 | 1.35 | 0.08 | 0.844 | P 67% |
| 120 | 8.86 to 9.20 | 1.37 | 0.07 | 0.841 | P 69% |
| 121 | 9.04 to 9.28 | 1.36 | 0.03 | 0.838 | P 74% |
| 122 | 9.25 to 9.32 | 1.35 | 0.05 | 0.835 | P 77% |
| 123 | 9.35 to 9.43 | 1.40 | 0.05 | 0.831 | P 71% |
| 124 | 9.44 to 9.54 | 1.35 | 0.03 | 0.828 | P 63% |
| 125 | 9.48 to 9.63 | 1.28 | 0.11 | 0.826 | P 58% |
| 126 | 9.58 to 9.73 | 1.23 | 0.06 | 0.823 | P 63% |
| 127 | 9.67 to 9.79 | 1.29 | 0.12 | 0.820 | Li 54% |
| 128 | 9.79 to 9.93 | 1.29 | 0.11 | 0.816 | Li 51% |
| 129 | 9.94 to 10.15 | 1.24 | 0.07 | 0.811 | P 61% |
| 130 | 10.03 to 10.19 | 1.44 | 0.05 | 0.808 | P 52% |
| 131 | 10.15 to 10.37 | 1.41 | 0.12 | 0.803 | P 49% |
| 132 | 10.41 to 10.57 | 1.54 | 0.09 | 0.794 | Li 78% |
| 133 | 10.55 to 10.68 | 1.46 | 0.07 | 0.791 | Li 59% |
| 134 | 10.64 to 10.83 | 1.31 | 0.05 | 0.786 | P 56% |
| 135 | 10.80 to 11.14 | 1.42 | 0.07 | 0.777 | Li 82% |
| 136 | 11.05 to 11.20 | 1.38 | 0.07 | 0.773 | Li 81% |
| 137 | 11.16 to 11.30 | 1.30 | 0.12 | 0.769 | Li 78% |
| 138 | 11.50 to 11.78 | 1.16 | 0.08 | 0.756 | Li 88% |
| 139 | 11.73 to 11.88 | 1.03 | 0.04 | 0.749 | Li 80% |
| 140 | 11.93 to 12.10 | 1.50 | 0.08 | 0.743 | Li 86% |
| 141 | 12.45 to 12.68 | 1.39 | 0.05 | 0.721 | Li 94% |
| 142 | 12.85 to 13.07 | 1.16 | 0.13 | 0.706 | Li 92% |
| 143 | 13.04 to 13.18 | 1.44 | 0.14 | 0.702 | Li 91% |
| 144 | 13.47 to 13.74 | 1.07 | 0.03 | 0.685 | Li 95% |

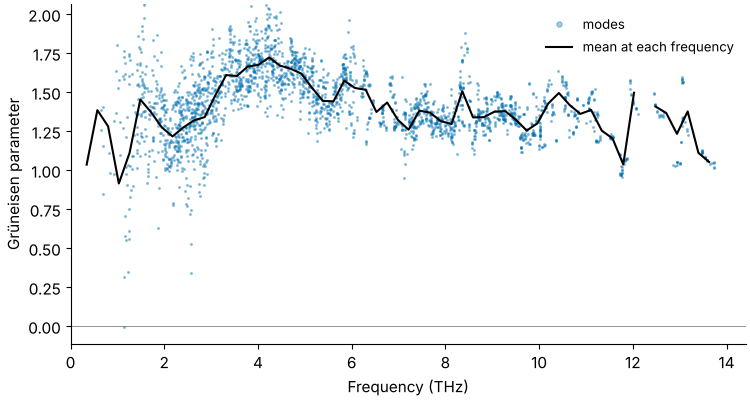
The volume Grüneisen parameters of 2,500 modes of F1 picked at random from the mesh, of which 13 lie outside the plot. A positive one softens as the crystal swells. Modes with a negative one hold 0.3% of the heat capacity at 300 K.

#### Expansion to first order

Warming at a fixed cell builds up a thermal pressure, positive in compression, whose slope with temperature is Σ c·γᵢ/V over the modes, where c is a mode's heat capacity. Letting the cell yield turns that into α = S·Σ c·γ/V. At 300 K, Cv = 2.7562 k per atom and V = 17.970 Å³ per atom, so Cv/V = 2.1176 MPa/K.

| Direction | γ, weighted by heat capacity | Thermal pressure's slope (MPa/K) | α (10⁻⁶/K) |
| --- | --- | --- | --- |
| xx | 1.270 | 2.690 | 12.79 |
| yy | 1.523 | 3.225 | 18.11 |
| zz | 1.494 | 3.163 | 24.56 |
| yz | 0.000 | 0.000 | 0.00 |
| xz | 0.010 | 0.021 | −2.47 |
| xy | 0.000 | 0.000 | 0.00 |

The first three add up to a volume coefficient of 55.5×10⁻⁶/K, and the shears are engineering strains. The tensor's principal values are 12.7, 18.1, 24.7×10⁻⁶/K. Zero-point motion alone swells the static cell by 0.81% in volume. The heat capacity at constant pressure adds T·V·α·C·α, which is 0.0666 k per atom at 300 K.

| T (K) | γ = αBV/Cv | α along a (10⁻⁶/K) | along b | along c | α volume | Volume over the static one (%) | Cp (J/(K mol of atoms)) |
| --- | --- | --- | --- | --- | --- | --- | --- |
| 30 | 1.341 | −0.02 | 2.52 | 4.56 | 7.06 | 0.817 | 3.105 |
| 40 | 1.384 | 0.87 | 4.09 | 7.05 | 11.99 | 0.827 | 5.115 |
| 50 | 1.411 | 1.97 | 5.59 | 9.32 | 16.87 | 0.841 | 7.064 |
| 75 | 1.438 | 4.73 | 8.84 | 13.89 | 27.43 | 0.897 | 11.295 |
| 100 | 1.441 | 6.94 | 11.36 | 17.09 | 35.38 | 0.976 | 14.564 |
| 125 | 1.439 | 8.59 | 13.26 | 19.33 | 41.17 | 1.072 | 17.007 |
| 150 | 1.436 | 9.80 | 14.66 | 20.90 | 45.35 | 1.180 | 18.815 |
| 200 | 1.432 | 11.35 | 16.46 | 22.85 | 50.65 | 1.422 | 21.177 |
| 250 | 1.430 | 12.24 | 17.49 | 23.93 | 53.65 | 1.683 | 22.574 |
| 300 | 1.428 | 12.78 | 18.11 | 24.58 | 55.46 | 1.956 | 23.470 |
| 350 | 1.427 | 13.13 | 18.51 | 25.00 | 56.62 | 2.237 | 24.088 |
| 400 | 1.426 | 13.37 | 18.78 | 25.28 | 57.41 | 2.522 | 24.543 |
| 450 | 1.426 | 13.53 | 18.98 | 25.47 | 57.97 | 2.810 | 24.898 |
| 500 | 1.425 | 13.66 | 19.12 | 25.61 | 58.37 | 3.101 | 25.186 |
| 600 | 1.425 | 13.82 | 19.30 | 25.80 | 58.91 | 3.688 | 25.644 |
| 700 | 1.424 | 13.92 | 19.42 | 25.92 | 59.24 | 4.279 | 26.011 |
| 800 | 1.424 | 13.98 | 19.49 | 26.00 | 59.46 | 4.872 | 26.326 |
| 900 | 1.424 | 14.03 | 19.54 | 26.05 | 59.60 | 5.468 | 26.612 |

Under 30 K the mesh is too coarse for the few modes that count. By 1000 K the strain from warming has passed 1.7% in the mean or 3% in one direction, and a theory of first order gives no value.

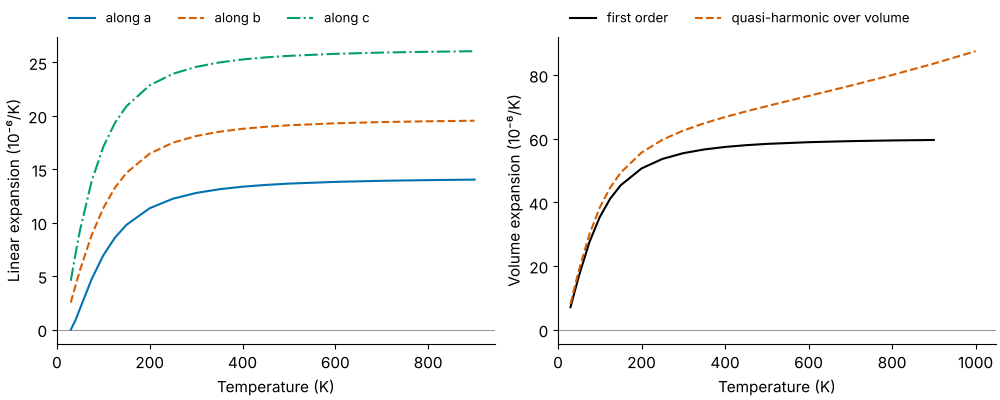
The coefficients of thermal expansion of F1, along the conventional cell's axes to first order (left) and of its volume (right). The first-order curves end before the strain from warming passes 1.7% in the mean or 3% in one direction. The quasi-harmonic curve ends where its least free energy leaves the volumes in the fit, or at 1,000 K.

#### The quasi-harmonic approximation over volume

At each of these volumes the cell's shape and the atoms were relaxed in the static potential, and the phonons were calculated again. Energies are in meV per atom, the static one being measured from the static minimum.

| Change (%) | Volume (Å³/atom) | Static energy | Static pressure (GPa) | Lowest mode (THz) | Mean (THz) | Phonons' free energy at 0 K | 300 K | 600 K | 900 K | In the fit |
| --- | --- | --- | --- | --- | --- | --- | --- | --- | --- | --- |
| −3.5 | 17.341 | 4.02 | 2.121 | 0.35 | 5.994 | 37.18 | −12.53 | −138.22 | −303.26 | yes |
| −2.0 | 17.610 | 1.27 | 1.158 | 0.34 | 5.864 | 36.38 | −14.44 | −141.80 | −308.57 | yes |
| −1.0 | 17.790 | 0.31 | 0.562 | 0.34 | 5.780 | 35.86 | −15.69 | −144.16 | −312.06 | yes |
| 0.0 | 17.970 | 0.00 | 0.000 | 0.33 | 5.699 | 35.35 | −16.90 | −146.44 | −315.44 | yes |
| 1.0 | 18.149 | 0.30 | −0.530 | 0.33 | 5.620 | 34.87 | −18.09 | −148.67 | −318.75 | yes |
| 2.0 | 18.329 | 1.18 | −1.027 | 0.33 | 5.544 | 34.39 | −19.23 | −150.84 | −321.97 | yes |
| 3.5 | 18.599 | 3.49 | −1.715 | 0.32 | 5.431 | 33.69 | −21.04 | −154.27 | −327.06 | yes |
| 5.0 | 18.868 | 6.91 | −2.338 | 0.31 | 5.318 | 32.99 | −22.91 | −157.82 | −332.34 | yes |
| 7.0 | 19.228 | 12.99 | −3.070 | 0.30 | 5.177 | 32.12 | −25.30 | −162.39 | −339.12 | yes |
| 9.5 | 19.677 | 22.70 | −3.817 | 0.29 | 5.023 | 31.16 | −28.07 | −167.70 | −347.02 | yes |

The static energy is fitted by a third-order Birch–Murnaghan curve, which gives the calculated pressures within 0.04 GPa, and the phonons' free energy by a parabola, which misses it at 300 K by at most 0.077 meV per atom. Their sum F is least at the equilibrium volume. There B = V·∂²F/∂V², α = (∂s/∂V)/B with s the entropy, and Cp = Cv + T·V·B·α².

| T (K) | Volume (Å³/atom) | B (GPa) | α volume (10⁻⁶/K) | The same to first order | Cp (J/(K mol of atoms)) |
| --- | --- | --- | --- | --- | --- |
| 0 | 18.1158 | 53.3 | 0.0 | 0.0 | 0.000 |
| 50 | 18.1217 | 53.1 | 18.7 | 16.9 | 7.186 |
| 75 | 18.1328 | 52.8 | 29.9 | 27.4 | 11.450 |
| 100 | 18.1485 | 52.5 | 38.4 | 35.4 | 14.733 |
| 125 | 18.1672 | 52.1 | 44.6 | 41.2 | 17.180 |
| 150 | 18.1888 | 51.7 | 49.3 | 45.4 | 18.988 |
| 200 | 18.2367 | 50.9 | 55.6 | 50.7 | 21.348 |
| 250 | 18.2899 | 50.1 | 59.7 | 53.6 | 22.750 |
| 300 | 18.3453 | 49.3 | 62.6 | 55.5 | 23.657 |
| 350 | 18.4043 | 48.4 | 64.9 | 56.6 | 24.296 |
| 400 | 18.4651 | 47.5 | 66.8 | 57.4 | 24.778 |
| 450 | 18.5276 | 46.7 | 68.6 | 58.0 | 25.167 |
| 500 | 18.5918 | 45.8 | 70.2 | 58.4 | 25.497 |
| 600 | 18.7261 | 44.0 | 73.4 | 58.9 | 26.061 |
| 700 | 18.8669 | 42.3 | 76.6 | 59.2 | 26.564 |
| 800 | 19.0152 | 40.5 | 80.0 | 59.5 | 27.052 |
| 900 | 19.1711 | 38.7 | 83.6 | 59.6 | 27.548 |
| 1000 | 19.3358 | 36.9 | 87.5 | none | 28.069 |

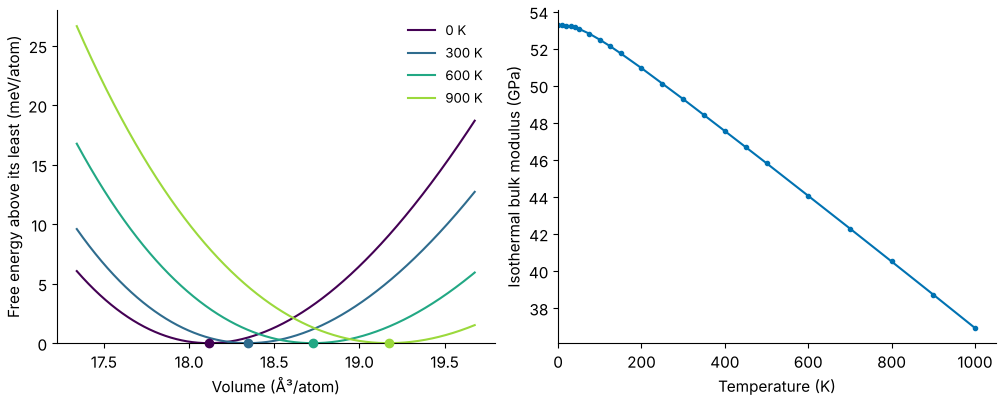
The fitted quasi-harmonic free energy of F1 against volume, each curve measured from its own lowest value, with a dot on each minimum that lies inside the range (left). The bulk modulus is the curvature at the minimum (right).

#### Error bars

The first-order calculation was repeated with a supercell of 960 atoms, a mesh of 12×4×4 and strains of ±1.0%. Its lowest mode is 0.36 THz. At 300 K the two runs give the following.

| Run | α along a (10⁻⁶/K) | along b | along c | α volume | γ = αBV/Cv | Static B (GPa) | Cp (J/(K mol of atoms)) | Entropy (J/(K mol of atoms)) |
| --- | --- | --- | --- | --- | --- | --- | --- | --- |
| Main | 12.78 | 18.11 | 24.58 | 55.46 | 1.43 | 54.52 | 23.47 | 32.55 |
| Repeated | 12.57 | 17.72 | 26.26 | 56.56 | 1.46 | 54.56 | 23.50 | 32.55 |

The fit over volume was repeated without an outer volume.

| Fit | B (GPa) | α volume (10⁻⁶/K) |
| --- | --- | --- |
| All volumes | 49.27 | 62.56 |
| Without the smallest | 49.33 | 62.29 |
| Without the largest | 49.01 | 63.15 |

| Value | Source | Arithmetic | Change |
| --- | --- | --- | --- |
| Volume expansion, first order (10⁻⁶/K) | supercell, mesh and strain | 56.56 − 55.46 | 1.10 |
| Volume expansion, first order (10⁻⁶/K) | the two theories | 62.56 − 55.46 | 7.10 |
| Volume expansion, quasi-harmonic over volume (10⁻⁶/K) | the two theories | 55.46 − 62.56 | −7.10 |
| Volume expansion, quasi-harmonic over volume (10⁻⁶/K) | the fit's range | 63.15 − 62.56 | 0.59 |
| Grüneisen parameter, αBV/Cv | supercell, mesh and strain | 1.46 − 1.43 | 0.03 |
| Grüneisen parameter, αBV/Cv | the two theories | 7.10 × 0.0257, which is BV/Cv in 10⁶ K | 0.18 |
| Cp (J/(K mol of atoms)) | supercell, mesh and strain | 23.50 − 23.47 | 0.03 |
| Cp (J/(K mol of atoms)) | the expansion's bar | 2 × 7.18/55.46 × 0.55, which is Cp − Cv | 0.14 |
| Vibrational entropy (J/(K mol of atoms)) | supercell, mesh and strain | 32.55 − 32.55 | 0.00 |
| Static bulk modulus (GPa) | supercell, mesh and strain | 54.56 − 54.52 | 0.04 |
| Bulk modulus, quasi-harmonic over volume (GPa) | the fit's range | 49.01 − 49.27 | −0.26 |

A value's bar is the root of the sum of the squares of its changes, and at least one in the last place that is printed.

### The polymorph's values

| At 300 K | Value | Error bar | The bar covers |
| --- | --- | --- | --- |
| Volume expansion, first order (10⁻⁶/K) | 55.5 | ±7.2 | supercell, mesh and strain; the two theories |
| Volume expansion, quasi-harmonic over volume (10⁻⁶/K) | 62.6 | ±7.1 | the two theories; the fit's range |
| Grüneisen parameter, αBV/Cv | 1.43 | ±0.18 | supercell, mesh and strain; the two theories |
| Cp (J/(K mol of atoms)) | 23.47 | ±0.14 | supercell, mesh and strain; the expansion's bar |
| Vibrational entropy (J/(K mol of atoms)) | 32.55 | ±0.01 | supercell, mesh and strain |
| Static bulk modulus (GPa) | 54.5 | ±0.1 | supercell, mesh and strain |
| Bulk modulus, quasi-harmonic over volume (GPa) | 49.3 | ±0.3 | the fit's range |
| Cp (J/(g K)) | 0.470 | ±0.003 | supercell, mesh and strain; the expansion's bar |
| Debye temperature of the hot limit, from the mean square frequency (K) | 402 | not calculated | nothing |

The linear expansion of F1 at 300 K, to first order and in 10⁻⁶/K, is:

| Run | Along a | Along b | Along c | Least principal value | Middle | Greatest |
| --- | --- | --- | --- | --- | --- | --- |
| Main | 12.8 | 18.1 | 24.6 | 12.7 | 18.1 | 24.7 |
| Repeated with other settings | 12.6 | 17.7 | 26.3 | 12.4 | 17.7 | 26.4 |

As a test, six supercells were drawn from the harmonic phonons' own distribution of displacements, with zero-point motion. This is the rms force that the harmonic constants miss in them, as a share of the whole, at the first of 100, 300 and 600 K where it passes 40%. The test's supercell is smaller than the phonons', and has harmonic constants of its own. A large share need not shift an element's mean frequency much.

| T (K) | All atoms of F1 | Li | Na | P | Cu | In |
| --- | --- | --- | --- | --- | --- | --- |
| 600 | 39% | 41% | 38% | 37% | 45% | 34% |

No bar covers anharmonicity beyond the quasi-harmonic level or the functional's error. For these phonons DFT's structure of F1 was relaxed afresh in the learned potential, which changed it by 0.1% in volume and up to 0.34 Å in an atom's place. The phonons are those of the result, which can differ from the search's structure too. For Cu in F1 45% of the rms force isn't harmonic at 600 K, so that element's motion is rough from there. No separate long-range electric term is added to the phonons, so the splitting of longitudinal from transverse optical modes is missing at Γ and rough near it. Values above room temperature assume that the phase survives. The electrons' heat capacity is left out.

## Thermal conductivity of the lattice of polymorph F1

The phonons here are calculated in the learned interatomic potential that was used for the structure search.

Phonons carry heat in two ways. Each mode travels as a particle until it is scattered, which gives κ = Σ c·v·v·τ/V from its heat capacity c, group velocity v and lifetime τ. Where branches lie closer together than their widths, heat also passes between them like a wave. That second part, the coherence, comes from the terms of the Green–Kubo formula that join two different branches at one wave vector, each weighted by a Lorentzian of their difference in frequency with the sum of their widths. It is negligible in simple crystals, but its share grows with temperature, and it can dominate in large or soft cells. Both need the modes' widths, and so the cubic part of the energy.

Polymorph F1's values are those of ordering F1-1 (Pm, 48 atoms) alone. It stands for 100% of the weight at 300 K, which is its own and that of any other orderings that weren't calculated and are assigned to it. It is periodic, so disorder among the sites isn't included.

### Polymorph F1

The structure (48 atoms in the primitive cell) is at rest in the potential, and its harmonic constants come from a supercell of 2592 atoms.

#### How anharmonic it is

Six supercells were drawn at each temperature from the harmonic phonons' own distribution of displacements, with zero-point motion and without modes under 0.3 THz. The measure is the rms of the force that the harmonic constants miss, over the rms of the whole force. The test's supercell is smaller than the phonons', and has harmonic constants of its own. Perturbation theory is taken here to be rough where that passes 0.4.

| T (K) | All atoms | Li | Na | P | Cu | In |
| --- | --- | --- | --- | --- | --- | --- |
| 100 | 0.191 | 0.209 | 0.163 | 0.184 | 0.233 | 0.162 |
| 300 | 0.281 | 0.299 | 0.294 | 0.267 | 0.308 | 0.263 |
| 600 | 0.386 | 0.406 | 0.382 | 0.374 | 0.448 | 0.339 |

#### Third-order force constants

Each atom of the primitive cell was moved by ±0.03 Å along each axis, together with each atom within 6.03 Å of it, in a supercell of 192 atoms. That took 86,112 supercells. From the force F on a third atom, Φ = −[F(+,+) − F(+,−) − F(−,+) + F(−,−)]/(4h²), where h is the step. The constants were kept for the 57,384 ordered sets of three atoms, the first in the primitive cell, that all lie within that range of one another. They should not depend on the order of the three, and averaging over the orders changed them by 2.05%. They should also sum to zero over any one atom, since moving the whole crystal costs nothing. The cut-off breaks that rule slightly, and restoring it changed them by 2.15%.

#### Widths

A mode decays into two others, or merges with one, at a rate given by the golden rule, and its width is that rate over 2π. The sum runs over a mesh of 90 wave vectors, of which 30 are distinct, with tetrahedra for the conservation of energy. Natural isotopes add a width that doesn't depend on temperature. Widths here are full widths in THz, and a lifetime is τ = 1/(2π × width). These are the optical modes at Γ. The rule fails for a mode that is wider than its frequency, and overstates the isotopes' width in a flat branch. No separate long-range electric term is added to the phonons, so the splitting of longitudinal from transverse optical modes is missing at Γ and rough near it.

| Mode | THz | Width at 100 K | 300 K | 600 K | From isotopes | Lifetime at 300 K (ps) |
| --- | --- | --- | --- | --- | --- | --- |
| 4 | 1.02 | 0.0407 | 0.1381 | 0.2800 | 0.0001 | 1.15 |
| 5 | 1.12 | 0.0087 | 0.0350 | 0.0724 | 0.0000 | 4.55 |
| 6 | 1.22 | 0.0109 | 0.0396 | 0.0812 | 0.0000 | 4.01 |
| 7 | 1.40 | 0.0178 | 0.0641 | 0.1310 | 0.0001 | 2.48 |
| 8 | 1.43 | 0.0122 | 0.0457 | 0.0938 | 0.0001 | 3.48 |
| 9 | 1.48 | 0.0231 | 0.0817 | 0.1665 | 0.0001 | 1.95 |
| 10 | 1.50 | 0.0163 | 0.0584 | 0.1192 | 0.0001 | 2.72 |
| 11 | 1.59 | 0.0137 | 0.0502 | 0.1029 | 0.0001 | 3.16 |
| 12 | 1.63 | 0.0136 | 0.0512 | 0.1053 | 0.0000 | 3.11 |
| 13 | 1.69 | 0.0337 | 0.1168 | 0.2376 | 0.0002 | 1.36 |
| 14 | 1.76 | 0.0114 | 0.0454 | 0.0940 | 0.0000 | 3.51 |
| 15 | 1.82 | 0.0086 | 0.0347 | 0.0720 | 0.0000 | 4.58 |
| 16 | 1.84 | 0.0222 | 0.0794 | 0.1622 | 0.0002 | 2.00 |
| 17 | 1.92 | 0.0199 | 0.0759 | 0.1569 | 0.0003 | 2.09 |
| 18 | 1.97 | 0.0089 | 0.0362 | 0.0753 | 0.0000 | 4.39 |
| 19 | 2.01 | 0.0188 | 0.0676 | 0.1381 | 0.0001 | 2.35 |
| 20 | 2.08 | 0.0203 | 0.0760 | 0.1562 | 0.0011 | 2.07 |
| 21 | 2.14 | 0.0236 | 0.0819 | 0.1669 | 0.0001 | 1.94 |
| 22 | 2.21 | 0.0388 | 0.1304 | 0.2647 | 0.0002 | 1.22 |
| 23 | 2.28 | 0.0544 | 0.1763 | 0.3563 | 0.0003 | 0.901 |
| 24 | 2.29 | 0.0175 | 0.0791 | 0.1676 | 0.0007 | 1.99 |
| 25 | 2.42 | 0.0242 | 0.0879 | 0.1801 | 0.0003 | 1.80 |
| 26 | 2.43 | 0.0319 | 0.1098 | 0.2242 | 0.0005 | 1.44 |
| 27 | 2.45 | 0.0221 | 0.0843 | 0.1742 | 0.0006 | 1.88 |
| 28 | 2.50 | 0.0188 | 0.0653 | 0.1329 | 0.0007 | 2.41 |
| 29 | 2.55 | 0.0344 | 0.1183 | 0.2407 | 0.0006 | 1.34 |
| 30 | 2.58 | 0.0222 | 0.0797 | 0.1628 | 0.0018 | 1.95 |
| 31 | 2.64 | 0.0410 | 0.1380 | 0.2798 | 0.0016 | 1.14 |
| 32 | 2.66 | 0.0179 | 0.0671 | 0.1384 | 0.0003 | 2.36 |
| 33 | 2.67 | 0.0300 | 0.1079 | 0.2203 | 0.0007 | 1.47 |
| 34 | 2.75 | 0.0255 | 0.0892 | 0.1818 | 0.0005 | 1.77 |
| 35 | 2.78 | 0.0171 | 0.0627 | 0.1287 | 0.0002 | 2.53 |
| 36 | 2.80 | 0.0287 | 0.1013 | 0.2065 | 0.0013 | 1.55 |
| 37 | 2.82 | 0.0274 | 0.0980 | 0.2006 | 0.0004 | 1.62 |
| 38 | 2.88 | 0.0298 | 0.1041 | 0.2122 | 0.0007 | 1.52 |
| 39 | 2.88 | 0.0133 | 0.0554 | 0.1160 | 0.0004 | 2.85 |
| 40 | 2.97 | 0.0245 | 0.0864 | 0.1764 | 0.0003 | 1.84 |
| 41 | 3.00 | 0.0277 | 0.0957 | 0.1946 | 0.0002 | 1.66 |
| 42 | 3.07 | 0.0519 | 0.1733 | 0.3512 | 0.0012 | 0.912 |
| 43 | 3.17 | 0.0254 | 0.0910 | 0.1866 | 0.0003 | 1.74 |
| 44 | 3.24 | 0.0349 | 0.1223 | 0.2493 | 0.0007 | 1.29 |
| 45 | 3.40 | 0.0469 | 0.1546 | 0.3135 | 0.0009 | 1.02 |
| 46 | 3.48 | 0.0456 | 0.1497 | 0.3037 | 0.0014 | 1.05 |
| 47 | 3.53 | 0.0360 | 0.1252 | 0.2554 | 0.0003 | 1.27 |
| 48 | 3.54 | 0.0755 | 0.2372 | 0.4778 | 0.0047 | 0.658 |
| 49 | 3.61 | 0.0367 | 0.1332 | 0.2730 | 0.0027 | 1.17 |
| 50 | 3.66 | 0.0345 | 0.1262 | 0.2589 | 0.0010 | 1.25 |
| 51 | 3.73 | 0.0404 | 0.1345 | 0.2729 | 0.0023 | 1.16 |
| 52 | 3.78 | 0.0404 | 0.1350 | 0.2740 | 0.0006 | 1.17 |
| 53 | 3.87 | 0.0352 | 0.1227 | 0.2508 | 0.0006 | 1.29 |
| 54 | 3.92 | 0.0497 | 0.1757 | 0.3590 | 0.0015 | 0.898 |
| 55 | 3.92 | 0.0481 | 0.1653 | 0.3365 | 0.0012 | 0.956 |
| 56 | 4.00 | 0.0954 | 0.3291 | 0.6706 | 0.0074 | 0.473 |
| 57 | 4.02 | 0.0308 | 0.1064 | 0.2170 | 0.0005 | 1.49 |
| 58 | 4.04 | 0.0823 | 0.2536 | 0.5094 | 0.0001 | 0.627 |
| 59 | 4.15 | 0.0427 | 0.1419 | 0.2882 | 0.0006 | 1.12 |
| 60 | 4.24 | 0.0445 | 0.1415 | 0.2856 | 0.0004 | 1.12 |
| 61 | 4.27 | 0.0590 | 0.2185 | 0.4493 | 0.0009 | 0.725 |
| 62 | 4.35 | 0.0358 | 0.1151 | 0.2328 | 0.0006 | 1.38 |
| 63 | 4.38 | 0.0341 | 0.1297 | 0.2674 | 0.0001 | 1.23 |
| 64 | 4.45 | 0.0464 | 0.1512 | 0.3061 | 0.0005 | 1.05 |
| 65 | 4.47 | 0.0456 | 0.1505 | 0.3056 | 0.0005 | 1.05 |
| 66 | 4.56 | 0.0452 | 0.1406 | 0.2829 | 0.0001 | 1.13 |
| 67 | 4.61 | 0.0288 | 0.1006 | 0.2052 | 0.0001 | 1.58 |
| 68 | 4.64 | 0.0486 | 0.1585 | 0.3212 | 0.0003 | 1.00 |
| 69 | 4.67 | 0.0705 | 0.2662 | 0.5491 | 0.0011 | 0.595 |
| 70 | 4.73 | 0.0548 | 0.1748 | 0.3530 | 0.0005 | 0.908 |
| 71 | 4.85 | 0.0640 | 0.1961 | 0.3944 | 0.0006 | 0.809 |
| 72 | 4.94 | 0.0734 | 0.2500 | 0.5091 | 0.0087 | 0.615 |
| 73 | 4.98 | 0.0867 | 0.2952 | 0.6010 | 0.0058 | 0.529 |
| 74 | 5.00 | 0.0821 | 0.2435 | 0.4878 | 0.0013 | 0.650 |
| 75 | 5.06 | 0.0771 | 0.2319 | 0.4656 | 0.0003 | 0.685 |
| 76 | 5.15 | 0.0723 | 0.2198 | 0.4421 | 0.0005 | 0.723 |
| 77 | 5.22 | 0.2015 | 0.6670 | 1.3547 | 0.0363 | 0.226 |
| 78 | 5.26 | 0.0734 | 0.2231 | 0.4483 | 0.0003 | 0.712 |
| 79 | 5.29 | 0.0619 | 0.1890 | 0.3801 | 0.0002 | 0.841 |
| 80 | 5.34 | 0.0647 | 0.1947 | 0.3908 | 0.0002 | 0.817 |
| 81 | 5.42 | 0.0630 | 0.2018 | 0.4082 | 0.0004 | 0.787 |
| 82 | 5.43 | 0.0635 | 0.2046 | 0.4139 | 0.0002 | 0.777 |
| 83 | 5.57 | 0.0756 | 0.2291 | 0.4602 | 0.0001 | 0.694 |
| 84 | 5.69 | 0.0589 | 0.1754 | 0.3514 | 0.0010 | 0.902 |
| 85 | 5.84 | 0.0732 | 0.2229 | 0.4479 | 0.0007 | 0.712 |
| 86 | 5.87 | 0.0946 | 0.2729 | 0.5448 | 0.0003 | 0.583 |
| 87 | 5.93 | 0.1275 | 0.4295 | 0.8761 | 0.4081 | 0.190 |
| 88 | 6.00 | 0.0696 | 0.2048 | 0.4102 | 0.0002 | 0.776 |
| 89 | 6.30 | 0.0936 | 0.2710 | 0.5416 | 0.0019 | 0.583 |
| 90 | 6.35 | 0.0829 | 0.2396 | 0.4791 | 0.0011 | 0.661 |
| 91 | 6.44 | 0.0963 | 0.3002 | 0.6055 | 0.0100 | 0.513 |
| 92 | 6.73 | 0.1039 | 0.3083 | 0.6184 | 0.0020 | 0.513 |
| 93 | 6.94 | 0.0996 | 0.2910 | 0.5819 | 0.0025 | 0.542 |
| 94 | 6.97 | 0.0935 | 0.2676 | 0.5338 | 0.0018 | 0.591 |
| 95 | 7.06 | 0.2074 | 0.6486 | 1.3075 | 0.0693 | 0.222 |
| 96 | 7.10 | 0.1066 | 0.3168 | 0.6356 | 0.0173 | 0.476 |
| 97 | 7.29 | 0.0938 | 0.3034 | 0.6146 | 0.0418 | 0.461 |
| 98 | 7.33 | 0.1270 | 0.3702 | 0.7419 | 0.0454 | 0.383 |
| 99 | 7.35 | 0.0597 | 0.1781 | 0.3573 | 0.0024 | 0.882 |
| 100 | 7.38 | 0.1664 | 0.4941 | 0.9907 | 0.0062 | 0.318 |
| 101 | 7.44 | 0.0897 | 0.2624 | 0.5258 | 0.0050 | 0.595 |
| 102 | 7.49 | 0.1669 | 0.5151 | 1.0388 | 0.0216 | 0.297 |
| 103 | 7.50 | 0.1275 | 0.3635 | 0.7261 | 0.0190 | 0.416 |
| 104 | 7.52 | 0.0978 | 0.2700 | 0.5369 | 0.0074 | 0.574 |
| 105 | 7.70 | 0.0949 | 0.2733 | 0.5467 | 0.0048 | 0.572 |
| 106 | 7.79 | 0.1054 | 0.2888 | 0.5736 | 0.0169 | 0.521 |
| 107 | 7.87 | 0.1034 | 0.2760 | 0.5459 | 0.0009 | 0.575 |
| 108 | 7.92 | 0.0900 | 0.2640 | 0.5291 | 0.0050 | 0.592 |
| 109 | 8.00 | 0.0740 | 0.1985 | 0.3933 | 0.0047 | 0.783 |
| 110 | 8.06 | 0.0656 | 0.1698 | 0.3349 | 0.0005 | 0.934 |
| 111 | 8.19 | 0.0918 | 0.2442 | 0.4832 | 0.0083 | 0.630 |
| 112 | 8.35 | 0.1027 | 0.2569 | 0.5040 | 0.0177 | 0.580 |
| 113 | 8.38 | 0.1080 | 0.2974 | 0.5912 | 0.0236 | 0.496 |
| 114 | 8.57 | 0.0636 | 0.1675 | 0.3313 | 0.0381 | 0.774 |
| 115 | 8.64 | 0.1062 | 0.2762 | 0.5447 | 0.0048 | 0.567 |
| 116 | 8.64 | 0.0874 | 0.2173 | 0.4259 | 0.0105 | 0.699 |
| 117 | 8.67 | 0.1140 | 0.2993 | 0.5910 | 0.0211 | 0.497 |
| 118 | 8.75 | 0.1201 | 0.3426 | 0.6846 | 0.0101 | 0.451 |
| 119 | 8.76 | 0.1127 | 0.3101 | 0.6168 | 0.0169 | 0.487 |
| 120 | 8.84 | 0.1190 | 0.3066 | 0.6038 | 0.0139 | 0.496 |
| 121 | 9.07 | 0.1751 | 0.4378 | 0.8584 | 0.0260 | 0.343 |
| 122 | 9.26 | 0.1283 | 0.3286 | 0.6466 | 0.0033 | 0.480 |
| 123 | 9.36 | 0.2016 | 0.5180 | 1.0202 | 0.0021 | 0.306 |
| 124 | 9.51 | 0.2145 | 0.5259 | 1.0285 | 0.0315 | 0.286 |
| 125 | 9.55 | 0.1615 | 0.3974 | 0.7775 | 0.0191 | 0.382 |
| 126 | 9.68 | 0.2231 | 0.5418 | 1.0586 | 0.0264 | 0.280 |
| 127 | 9.76 | 0.1765 | 0.4586 | 0.9039 | 0.0390 | 0.320 |
| 128 | 9.82 | 0.1441 | 0.3604 | 0.7061 | 0.1061 | 0.341 |
| 129 | 10.15 | 0.2341 | 0.5583 | 1.0867 | 0.0262 | 0.272 |
| 130 | 10.17 | 0.1736 | 0.5204 | 1.0482 | 1.4770 | 0.0797 |
| 131 | 10.31 | 0.1189 | 0.2803 | 0.5449 | 0.0205 | 0.529 |
| 132 | 10.40 | 0.0852 | 0.2032 | 0.3953 | 0.0346 | 0.669 |
| 133 | 10.62 | 0.0302 | 0.0673 | 0.1298 | 0.0038 | 2.24 |
| 134 | 10.65 | 0.2064 | 0.5403 | 1.0665 | 0.0649 | 0.263 |
| 135 | 10.77 | 0.2083 | 0.5883 | 1.1745 | 0.0284 | 0.258 |
| 136 | 11.08 | 0.1041 | 0.2453 | 0.4762 | 0.6619 | 0.175 |
| 137 | 11.15 | 0.0889 | 0.2112 | 0.4102 | 0.7691 | 0.162 |
| 138 | 11.79 | 0.1260 | 0.2835 | 0.5462 | 1.1253 | 0.113 |
| 139 | 11.81 | 0.1486 | 0.3593 | 0.6999 | 0.1955 | 0.287 |
| 140 | 12.11 | 0.1326 | 0.3031 | 0.5851 | 0.0580 | 0.441 |
| 141 | 12.45 | 0.1985 | 0.4578 | 0.8849 | 0.8649 | 0.120 |
| 142 | 12.85 | 0.1336 | 0.2882 | 0.5511 | 0.1743 | 0.344 |
| 143 | 13.07 | 0.1083 | 0.2350 | 0.4495 | the rule fails | none |
| 144 | 13.74 | 0.2371 | 0.5108 | 0.9748 | 0.5418 | 0.151 |

Over the whole mesh at 300 K, with the branches numbered by frequency and the means weighted by heat capacity:

| Branch | Mean THz | Heat capacity (kJ/(m³ K)) | Mean speed (km/s) | Mean width (THz) | Particle conductivity (mW/(m K)) |
| --- | --- | --- | --- | --- | --- |
| 1 | 0.94 | 15.8 | 0.696 | 0.0635 | 50.4 |
| 2 | 1.08 | 15.8 | 0.784 | 0.0650 | 57.1 |
| 3 | 1.26 | 15.8 | 0.538 | 0.0690 | 13.6 |
| 4 | 1.34 | 15.9 | 0.565 | 0.0631 | 17.6 |
| 5 | 1.42 | 15.9 | 0.414 | 0.0782 | 4.0 |
| 6 | 1.50 | 15.9 | 0.439 | 0.0705 | 4.8 |
| 7 | 1.61 | 15.9 | 0.558 | 0.0709 | 5.8 |
| 8 | 1.68 | 15.9 | 0.457 | 0.0783 | 3.7 |
| 9 | 1.74 | 15.9 | 0.495 | 0.0693 | 3.9 |
| 10 | 1.80 | 15.9 | 0.405 | 0.0626 | 3.3 |
| 11 | 1.86 | 15.9 | 0.496 | 0.0685 | 5.3 |
| 12 | 1.93 | 15.9 | 0.468 | 0.0683 | 4.4 |
| 13 | 1.99 | 15.9 | 0.415 | 0.0616 | 3.4 |
| 14 | 2.05 | 15.9 | 0.442 | 0.0659 | 3.9 |
| 15 | 2.11 | 15.9 | 0.462 | 0.0701 | 3.7 |
| 16 | 2.15 | 15.8 | 0.407 | 0.0733 | 2.7 |
| 17 | 2.20 | 15.8 | 0.419 | 0.0736 | 3.3 |
| 18 | 2.24 | 15.8 | 0.383 | 0.0815 | 2.6 |
| 19 | 2.29 | 15.8 | 0.401 | 0.0767 | 2.9 |
| 20 | 2.33 | 15.8 | 0.348 | 0.0789 | 2.2 |
| 21 | 2.37 | 15.8 | 0.364 | 0.0825 | 2.4 |
| 22 | 2.40 | 15.8 | 0.330 | 0.0838 | 1.4 |
| 23 | 2.46 | 15.8 | 0.328 | 0.0889 | 1.5 |
| 24 | 2.50 | 15.8 | 0.317 | 0.0901 | 1.9 |
| 25 | 2.54 | 15.8 | 0.349 | 0.1016 | 1.8 |
| 26 | 2.59 | 15.8 | 0.365 | 0.0981 | 1.7 |
| 27 | 2.63 | 15.8 | 0.291 | 0.1060 | 1.2 |
| 28 | 2.67 | 15.8 | 0.279 | 0.0974 | 1.0 |
| 29 | 2.72 | 15.8 | 0.283 | 0.1119 | 0.8 |
| 30 | 2.76 | 15.7 | 0.327 | 0.1021 | 1.3 |
| 31 | 2.80 | 15.7 | 0.261 | 0.1093 | 0.8 |
| 32 | 2.84 | 15.7 | 0.262 | 0.1226 | 0.7 |
| 33 | 2.89 | 15.7 | 0.411 | 0.1174 | 2.0 |
| 34 | 2.95 | 15.7 | 0.254 | 0.1065 | 0.7 |
| 35 | 2.99 | 15.7 | 0.367 | 0.1110 | 1.6 |
| 36 | 3.04 | 15.7 | 0.438 | 0.1005 | 2.6 |
| 37 | 3.08 | 15.7 | 0.324 | 0.1183 | 1.3 |
| 38 | 3.14 | 15.7 | 0.429 | 0.1037 | 2.0 |
| 39 | 3.21 | 15.7 | 0.353 | 0.1212 | 1.8 |
| 40 | 3.26 | 15.6 | 0.471 | 0.1261 | 2.1 |
| 41 | 3.32 | 15.6 | 0.459 | 0.1287 | 2.5 |
| 42 | 3.36 | 15.6 | 0.396 | 0.1277 | 2.3 |
| 43 | 3.42 | 15.6 | 0.404 | 0.1253 | 1.9 |
| 44 | 3.48 | 15.6 | 0.366 | 0.1298 | 1.5 |
| 45 | 3.55 | 15.6 | 0.339 | 0.1458 | 1.1 |
| 46 | 3.61 | 15.6 | 0.190 | 0.1696 | 0.4 |
| 47 | 3.68 | 15.6 | 0.286 | 0.1543 | 0.9 |
| 48 | 3.70 | 15.5 | 0.278 | 0.1617 | 1.2 |
| 49 | 3.75 | 15.5 | 0.370 | 0.1486 | 1.3 |
| 50 | 3.82 | 15.5 | 0.236 | 0.1677 | 0.4 |
| 51 | 3.86 | 15.5 | 0.211 | 0.1452 | 0.4 |
| 52 | 3.92 | 15.5 | 0.233 | 0.1552 | 0.4 |
| 53 | 3.98 | 15.5 | 0.222 | 0.1721 | 0.3 |
| 54 | 4.04 | 15.5 | 0.263 | 0.1701 | 0.8 |
| 55 | 4.08 | 15.4 | 0.271 | 0.1834 | 0.5 |
| 56 | 4.12 | 15.4 | 0.253 | 0.1638 | 0.5 |
| 57 | 4.15 | 15.4 | 0.298 | 0.1757 | 0.8 |
| 58 | 4.19 | 15.4 | 0.391 | 0.1597 | 1.1 |
| 59 | 4.24 | 15.4 | 0.282 | 0.1391 | 0.7 |
| 60 | 4.30 | 15.4 | 0.292 | 0.1447 | 0.8 |
| 61 | 4.35 | 15.4 | 0.270 | 0.1571 | 0.6 |
| 62 | 4.40 | 15.4 | 0.242 | 0.1495 | 0.4 |
| 63 | 4.46 | 15.3 | 0.238 | 0.1493 | 0.4 |
| 64 | 4.52 | 15.3 | 0.242 | 0.1419 | 0.4 |
| 65 | 4.60 | 15.3 | 0.303 | 0.1534 | 0.7 |
| 66 | 4.67 | 15.3 | 0.199 | 0.1707 | 0.2 |
| 67 | 4.71 | 15.3 | 0.294 | 0.1806 | 0.6 |
| 68 | 4.76 | 15.3 | 0.171 | 0.1731 | 0.2 |
| 69 | 4.82 | 15.2 | 0.185 | 0.1877 | 0.2 |
| 70 | 4.87 | 15.2 | 0.266 | 0.1896 | 0.4 |
| 71 | 4.94 | 15.2 | 0.208 | 0.1727 | 0.3 |
| 72 | 4.99 | 15.2 | 0.181 | 0.1890 | 0.2 |
| 73 | 5.03 | 15.2 | 0.299 | 0.1990 | 0.7 |
| 74 | 5.09 | 15.2 | 0.267 | 0.1950 | 0.5 |
| 75 | 5.15 | 15.1 | 0.174 | 0.1875 | 0.2 |
| 76 | 5.20 | 15.1 | 0.209 | 0.2028 | 0.2 |
| 77 | 5.28 | 15.1 | 0.158 | 0.2292 | 0.2 |
| 78 | 5.35 | 15.1 | 0.248 | 0.1933 | 0.4 |
| 79 | 5.39 | 15.0 | 0.351 | 0.2840 | 0.5 |
| 80 | 5.47 | 15.0 | 0.215 | 0.1934 | 0.3 |
| 81 | 5.51 | 15.0 | 0.201 | 0.1993 | 0.2 |
| 82 | 5.59 | 15.0 | 0.263 | 0.3365 | 0.2 |
| 83 | 5.67 | 15.0 | 0.172 | 0.2484 | 0.1 |
| 84 | 5.72 | 14.9 | 0.089 | 0.2358 | 0.0 |
| 85 | 5.83 | 14.9 | 0.188 | 0.2600 | 0.2 |
| 86 | 5.87 | 14.9 | 0.221 | 0.3386 | 0.1 |
| 87 | 5.93 | 14.9 | 0.210 | 0.3614 | 0.1 |
| 88 | 6.04 | 14.8 | 0.201 | 0.3317 | 0.1 |
| 89 | 6.21 | 14.8 | 0.210 | 0.2641 | 0.2 |
| 90 | 6.29 | 14.7 | 0.130 | 0.3121 | 0.1 |
| 91 | 6.40 | 14.7 | 0.173 | 0.3259 | 0.1 |
| 92 | 6.66 | 14.6 | 0.138 | 0.4125 | 0.1 |
| 93 | 6.85 | 14.5 | 0.166 | 0.3415 | 0.1 |
| 94 | 6.92 | 14.5 | 0.079 | 0.3033 | 0.0 |
| 95 | 7.08 | 14.4 | 0.108 | 0.5079 | 0.0 |
| 96 | 7.16 | 14.4 | 0.158 | 0.4293 | 0.1 |
| 97 | 7.26 | 14.3 | 0.110 | 0.3519 | 0.0 |
| 98 | 7.32 | 14.3 | 0.173 | 0.3697 | 0.1 |
| 99 | 7.38 | 14.3 | 0.211 | 0.3406 | 0.1 |
| 100 | 7.48 | 14.2 | 0.260 | 0.2922 | 0.4 |
| 101 | 7.56 | 14.2 | 0.257 | 0.2750 | 0.3 |
| 102 | 7.63 | 14.2 | 0.247 | 0.3354 | 0.2 |
| 103 | 7.70 | 14.1 | 0.283 | 0.3065 | 0.4 |
| 104 | 7.75 | 14.1 | 0.243 | 0.2869 | 0.2 |
| 105 | 7.83 | 14.1 | 0.206 | 0.2650 | 0.2 |
| 106 | 7.92 | 14.0 | 0.334 | 0.2837 | 0.4 |
| 107 | 7.99 | 14.0 | 0.316 | 0.2957 | 0.5 |
| 108 | 8.05 | 14.0 | 0.324 | 0.3394 | 0.3 |
| 109 | 8.13 | 13.9 | 0.250 | 0.3086 | 0.4 |
| 110 | 8.22 | 13.9 | 0.280 | 0.3284 | 0.3 |
| 111 | 8.30 | 13.8 | 0.171 | 0.3769 | 0.1 |
| 112 | 8.38 | 13.8 | 0.203 | 0.3452 | 0.2 |
| 113 | 8.53 | 13.7 | 0.186 | 0.4453 | 0.1 |
| 114 | 8.61 | 13.7 | 0.343 | 0.3452 | 1.0 |
| 115 | 8.72 | 13.6 | 0.382 | 0.4057 | 0.6 |
| 116 | 8.80 | 13.6 | 0.177 | 0.2626 | 0.2 |
| 117 | 8.87 | 13.6 | 0.366 | 0.2731 | 0.5 |
| 118 | 8.94 | 13.5 | 0.370 | 0.2933 | 0.5 |
| 119 | 9.00 | 13.5 | 0.378 | 0.2984 | 1.0 |
| 120 | 9.10 | 13.5 | 0.237 | 0.3360 | 0.2 |
| 121 | 9.17 | 13.4 | 0.312 | 0.3313 | 0.4 |
| 122 | 9.28 | 13.4 | 0.128 | 0.3178 | 0.1 |
| 123 | 9.39 | 13.3 | 0.133 | 0.3750 | 0.0 |
| 124 | 9.48 | 13.3 | 0.149 | 0.4378 | 0.1 |
| 125 | 9.55 | 13.2 | 0.198 | 0.5114 | 0.2 |
| 126 | 9.65 | 13.2 | 0.221 | 0.4451 | 0.1 |
| 127 | 9.73 | 13.1 | 0.293 | 0.8681 | 0.1 |
| 128 | 9.87 | 13.1 | 0.301 | 0.7156 | 0.1 |
| 129 | 10.03 | 13.0 | 0.199 | 0.4948 | 0.1 |
| 130 | 10.11 | 12.9 | 0.230 | 0.5789 | 0.2 |
| 131 | 10.25 | 12.9 | 0.267 | 0.4156 | 0.5 |
| 132 | 10.51 | 12.7 | 0.227 | 1.9055 | 0.0 |
| 133 | 10.61 | 12.7 | 0.244 | 0.4890 | 0.3 |
| 134 | 10.77 | 12.6 | 0.272 | 0.3636 | 0.4 |
| 135 | 11.02 | 12.4 | 0.364 | 0.8464 | 0.2 |
| 136 | 11.13 | 12.4 | 0.198 | 0.9728 | 0.1 |
| 137 | 11.23 | 12.3 | 0.216 | 0.9085 | 0.1 |
| 138 | 11.61 | 12.1 | 0.298 | 0.7621 | 0.1 |
| 139 | 11.80 | 12.0 | 0.197 | 1.3694 | 0.0 |
| 140 | 11.99 | 11.9 | 0.146 | 8.6550 | 0.0 |
| 141 | 12.57 | 11.5 | 0.183 | 0.8904 | 0.0 |
| 142 | 12.99 | 11.3 | 0.167 | 2.1890 | 0.0 |
| 143 | 13.10 | 11.2 | 0.130 | the rule fails | 0.0 |
| 144 | 13.58 | 11.0 | 0.212 | 1.2528 | 0.0 |

The heat capacity comes to 2.12 MJ/(m³ K), and the last column to 0.270 W/(m K). The mean mode moves at 0.29 km/s and has a width of 0.33 THz, against a mean spacing between branches of 13.74/144 = 0.095 THz. Weighted by the particle conductivity, the median speed is 1.17 km/s, the median lifetime 3.6 ps and the median mean free path 3.8 nm.

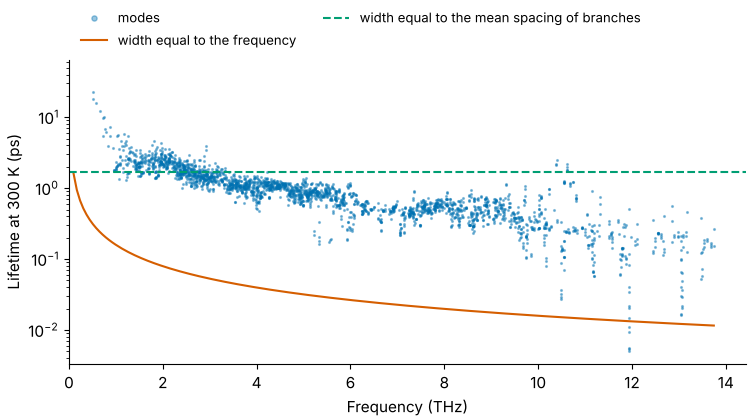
The lifetimes at 300 K of 2,500 modes of F1, picked at random from the mesh's distinct wave vectors. Modes below the dashed line overlap their neighbours, as do some above it where branches crowd. Below the solid line a mode would hardly oscillate, and 5 of those drawn lie there. The short lifetimes in flat branches from 13.1 THz up are probably artefacts of the rule for isotopes, which fails there.

#### The conductivity

Conductivities are in W/(m K). x, y and z are the Cartesian axes in which the conventional cell's unit vectors are a = (−1.000, 0.000, −0.005), b = (0.000, 1.000, 0.000), c = (0.012, 0.000, −1.000).

| T (K) | xx | yy | zz | yz | xz | xy | Mean as particles | Mean between branches | Mean in total | Width ÷ frequency, capped at 100%, mean by heat capacity |
| --- | --- | --- | --- | --- | --- | --- | --- | --- | --- | --- |
| 50 | 1.482 | 3.529 | 1.906 | 0.000 | 0.068 | 0.000 | 2.262 | 0.044 | 2.305 | 0.5% |
| 100 | 0.615 | 1.692 | 0.769 | 0.000 | 0.017 | 0.000 | 0.894 | 0.131 | 1.025 | 1.2% |
| 150 | 0.458 | 1.228 | 0.557 | 0.000 | 0.009 | 0.000 | 0.561 | 0.187 | 0.748 | 1.9% |
| 200 | 0.401 | 1.014 | 0.477 | 0.000 | 0.007 | 0.000 | 0.411 | 0.219 | 0.631 | 2.6% |
| 300 | 0.358 | 0.800 | 0.411 | 0.000 | 0.005 | 0.000 | 0.270 | 0.253 | 0.523 | 3.9% |
| 400 | 0.342 | 0.690 | 0.383 | 0.000 | 0.005 | 0.000 | 0.201 | 0.270 | 0.472 | 5.2% |
| 500 | 0.335 | 0.620 | 0.368 | 0.000 | 0.005 | 0.000 | 0.161 | 0.280 | 0.441 | 6.5% |
| 600 | 0.331 | 0.572 | 0.359 | 0.000 | 0.005 | 0.000 | 0.134 | 0.287 | 0.421 | 7.8% |
| 750 | 0.328 | 0.522 | 0.350 | 0.000 | 0.005 | 0.000 | 0.107 | 0.293 | 0.400 | 9.7% |
| 900 | 0.327 | 0.487 | 0.344 | 0.000 | 0.005 | 0.000 | 0.089 | 0.297 | 0.386 | 11.7% |

At 300 K the principal values are 0.357, 0.412 and 0.800, and the terms between branches give 48% of the mean. From 300 to 600 K the mean goes as T to the power −0.31, where particles with a classical heat capacity would give −1. The value at 50 K hangs on few modes, and is the least sure.

With the heat capacity C, the mean conductivity gives the diffusivity κ/C, which sets how fast a change of temperature spreads, and the effusivity √(κC), which sets how much heat a surface takes up.

| T (K) | κ (W/(m K)) | C (MJ/(m³ K)) | Diffusivity (mm²/s) | Effusivity (W √s/(m² K)) |
| --- | --- | --- | --- | --- |
| 100 | 1.03 | 1.34 | 0.766 | 1170 |
| 300 | 0.523 | 2.12 | 0.247 | 1050 |
| 600 | 0.421 | 2.25 | 0.187 | 970 |

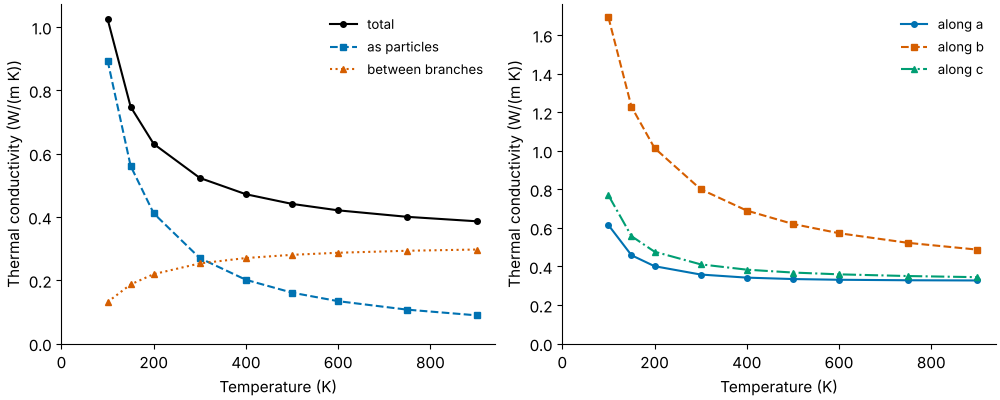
The lattice's thermal conductivity of F1, from the first run (on a mesh, with Lorentzian lines), as the mean over directions with its two parts (left), and in total along the conventional cell's axes (right).

#### Which phonons carry it

| Frequency (THz) | Particle conductivity at 300 K (mW/(m K)) |
| --- | --- |
| 0.00 to 0.69 | 63.6 |
| 0.69 to 1.37 | 80.9 |
| 1.37 to 2.06 | 40.6 |
| 2.06 to 2.75 | 28.5 |
| 2.75 to 3.44 | 22.6 |
| 3.44 to 4.12 | 9.7 |
| 4.12 to 4.81 | 7.1 |
| 4.81 to 5.50 | 3.5 |
| 5.50 to 6.19 | 1.4 |
| 6.19 to 6.87 | 0.4 |
| 6.87 to 7.56 | 1.1 |
| 7.56 to 8.25 | 2.8 |
| 8.25 to 8.94 | 3.8 |
| 8.94 to 9.62 | 1.4 |
| 9.62 to 10.31 | 1.1 |
| 10.31 to 11.00 | 0.9 |
| 11.00 to 11.68 | 0.3 |
| 11.68 to 12.37 | 0.1 |
| 12.37 to 13.06 | 0.1 |
| 13.06 to 13.75 | 0.1 |

| Mean free path up to (nm) | Share of the particle conductivity |
| --- | --- |
| 0.12 | 0.9% |
| 0.24 | 3.1% |
| 0.48 | 8.3% |
| 0.96 | 19.0% |
| 1.9 | 36.2% |
| 3.9 | 50.5% |
| 7.7 | 55.6% |
| 15 | 67.1% |
| 31 | 80.8% |

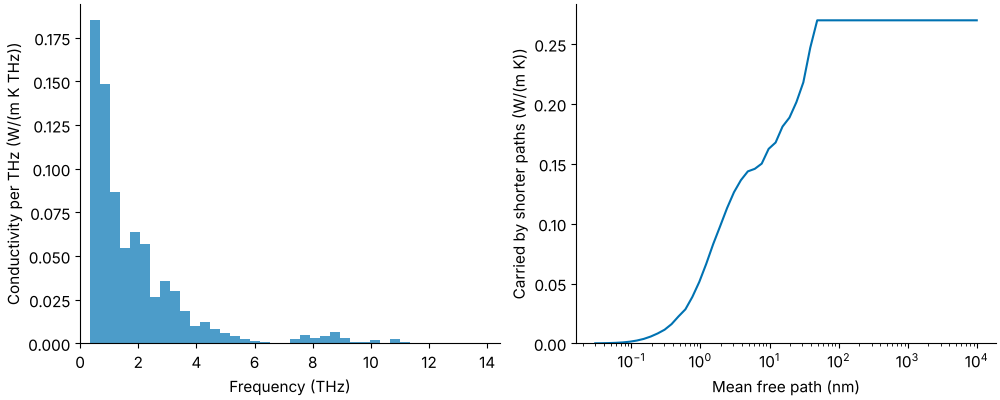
Which phonons of F1 carry the particle part of the conductivity at 300 K, by frequency (left) and accumulated over mean free path (right). Half of it comes from under 1.2 THz, and half from paths shorter than 3.8 nm.

Walls a distance L apart add a rate of about v/L to each mode. This is the mean conductivity with them, taking the terms between branches as unchanged, beside that of an isotopically pure crystal.

| T (K) | Large crystal | L = 10 nm | L = 30 nm | L = 100 nm | L = 1,000 nm | No isotopes |
| --- | --- | --- | --- | --- | --- | --- |
| 100 | 1.03 | 0.466 | 0.618 | 0.784 | 0.981 | 1.03 |
| 300 | 0.523 | 0.419 | 0.461 | 0.496 | 0.520 | 0.525 |
| 600 | 0.421 | 0.384 | 0.402 | 0.414 | 0.420 | 0.422 |

#### Convergence

At 300 K, as means over directions in W/(m K):

| Run | Wave vectors | Range of the constants (Å) | As particles | Between branches | Total |
| --- | --- | --- | --- | --- | --- |
| Main | 90 | 6.03 | 0.270 | 0.253 | 0.523 |
| Coarser mesh | 36 | 6.03 | 0.184 | 0.264 | 0.447 |
| Coarser mesh and shorter range | 36 | 4.94 | 0.188 | 0.263 | 0.450 |

The runs' differences give an error bar on the mean at 300 K. Where the finer mesh gives more, what a mesh misses is taken to go as its spacing.

| Source | Arithmetic | Change (W/(m K)) |
| --- | --- | --- |
| Mesh, carried on to an endless one | (0.523 − 0.447)/(∛(90/36) − 1) | 0.213 |
| Range of the constants | 0.450 − 0.447 | 0.003 |

The root of the sum of their squares is 0.213 W/(m K).

A finite mesh misses the longest sound waves, and relaxation times treat collisions that keep the crystal momentum as if they resisted the flow. Both tend to make the value too low, and leaving out four-phonon scattering and defects makes it too high.

### The polymorph's values

At 300 K the mean is 0.52 ± 0.21 W/(m K). That bar is the mean's alone, and covers the mesh and the range of the third-order constants, but those constants weren't tested against DFT for F1. It doesn't cover the harmonic supercell's size, four-phonon scattering, the shift of frequencies with temperature or defects, which may matter more.

At 300 K F1 conducts 0.358, 0.800 and 0.411 W/(m K) along its conventional axes a, b and c. Half of its particle part comes from mean free paths under 3.8 nm, and grains of 30 nm would bring the mean down to 0.461 W/(m K).

In F1 a coarser mesh changes the value at 300 K by −15%, so it isn't converged to better than that. This is the lattice's part alone. If it is a metal, as in the DFT that relaxed it, the electrons carry heat too and scatter the phonons, and both are left out. For these phonons DFT's structure of F1 was relaxed afresh in the learned potential, which changed it by 0.1% in volume and up to 0.34 Å in an atom's place. The phonons are those of the result, which can differ from the search's structure too. For Cu in F1 45% of the rms force isn't harmonic at 600 K, so that element's motion is rough from there. No separate long-range electric term is added to the phonons, so the splitting of longitudinal from transverse optical modes is missing at Γ and rough near it. The values are for a perfect crystal, and assume that the phase survives at each temperature.



## Powder patterns and thermal motion of polymorph F1

DFT here is VASP in r²SCAN+rVV10.

The phonons here are calculated in the learned interatomic potential that was used for the structure search.

A powder pattern is how a laboratory would recognise the phase. The lines' places follow from the cell by Bragg's law, λ = 2d sin θ, and their strengths from the structure factor F = Σ f·exp(−2π² g·U·g)·exp(2πi g·r), summed over the atoms. Here g is the reciprocal vector of length 1/d, r an atom's place, U its tensor of mean square displacements, and f its scattering strength. For X-rays f starts at the atomic number and falls with sin θ/λ, and for neutrons it's a fixed length, which doesn't grow with the atomic number. Both come from standard tables for neutral, natural atoms. The wavelength is set to λ = 1.5406 Å (copper Kα₁) throughout.

Polymorph F1's values are those of ordering F1-1 (Pm, 48 atoms) alone. It stands for 100% of the weight at 300 K, which is its own and that of any other orderings that weren't calculated and are assigned to it. It is periodic, so disorder among the sites isn't included.

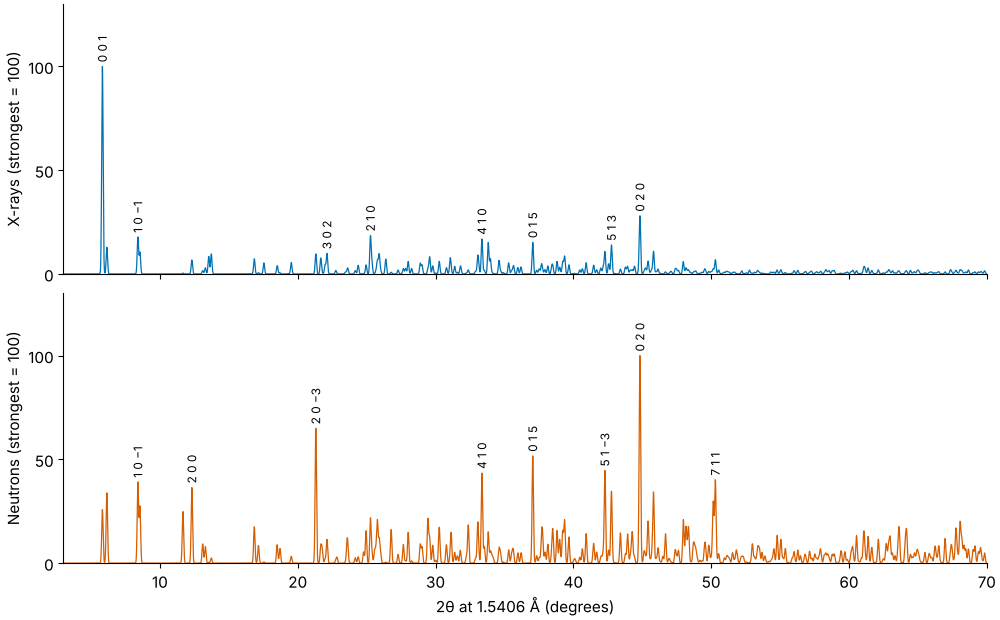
The calculated powder pattern of F1, for X-rays (top) and neutrons (bottom). Lines are given a full width of 0.12°, and some strong peaks are labelled, in the conventional cell of F1, by the reflection that adds the most at their top.

### Polymorph F1

DFT's static cell, in Pm, has a = 14.294, b = 4.014 and c = 15.028 Å, with α = 90.0°, β = 91.0° and γ = 90.0°. The thermal strain comes from the learned potential's phonons in twelve strained cells. To first order it is the elastic compliance times Σ E·γ/V, where E is a mode's energy with its zero-point part, γ its Grüneisen tensor and V the volume. At 300 K that gives 0.47%, 0.64% and 0.84% along a, b and c. The cell then has a = 14.362, b = 4.040 and c = 15.154 Å, with α = 90.0°, β = 91.0° and γ = 90.0°, which is 2.0% larger in volume. The fractional coordinates are left as DFT's.

#### Thermal motion

An atom of mass m has U = Σ E·e·e*/(m·ω²), averaged over the mesh's wave vectors and summed over the branches, where E is a mode's energy with its zero-point part and e the atom's part of its eigenvector. These come from the learned potential's harmonic phonons, on a mesh of 16×4×4. A finite mesh misses a little of the longest waves' motion. At 300 K the distinct sites have the following, in Å², with B = 8π²U for the mean.

| Element and Wyckoff letter | x | y | z | Least U | Middle | Greatest | Mean U | B |
| --- | --- | --- | --- | --- | --- | --- | --- | --- |
| Li b | 0.1889 | 0.5000 | 0.6349 | 0.0151 | 0.0160 | 0.0184 | 0.0165 | 1.30 |
| Li b | 0.0315 | 0.5000 | 0.2221 | 0.0166 | 0.0274 | 0.0518 | 0.0319 | 2.52 |
| Li a | 0.3779 | 0.0000 | 0.4689 | 0.0136 | 0.0146 | 0.0218 | 0.0167 | 1.32 |
| Li b | 0.8775 | 0.5000 | 0.0884 | 0.0134 | 0.0155 | 0.0174 | 0.0154 | 1.22 |
| Li b | 0.7007 | 0.5000 | 0.0566 | 0.0123 | 0.0149 | 0.0165 | 0.0146 | 1.15 |
| Li a | 0.8725 | 0.0000 | 0.2216 | 0.0124 | 0.0139 | 0.0154 | 0.0139 | 1.10 |
| Li a | 0.7053 | 0.0000 | 0.9365 | 0.0123 | 0.0130 | 0.0280 | 0.0177 | 1.40 |
| Li a | 0.8340 | 0.0000 | 0.8054 | 0.0193 | 0.0256 | 0.0304 | 0.0251 | 1.98 |
| Na a | 0.3743 | 0.0000 | 0.1101 | 0.0183 | 0.0245 | 0.0368 | 0.0265 | 2.10 |
| Na a | 0.1693 | 0.0000 | 0.3281 | 0.0144 | 0.0187 | 0.0234 | 0.0188 | 1.49 |
| Na b | 0.0598 | 0.5000 | 0.4761 | 0.0117 | 0.0152 | 0.0185 | 0.0151 | 1.19 |
| Na a | 0.4448 | 0.0000 | 0.8043 | 0.0152 | 0.0248 | 0.0324 | 0.0241 | 1.91 |
| Na a | 0.6678 | 0.0000 | 0.3442 | 0.0143 | 0.0175 | 0.0182 | 0.0167 | 1.32 |
| Na b | 0.5481 | 0.5000 | 0.1955 | 0.0128 | 0.0180 | 0.0209 | 0.0172 | 1.36 |
| Na b | 0.5280 | 0.5000 | 0.4554 | 0.0132 | 0.0173 | 0.0186 | 0.0164 | 1.29 |
| Na a | 0.8817 | 0.0000 | 0.5337 | 0.0128 | 0.0158 | 0.0172 | 0.0152 | 1.20 |
| P a | 0.9876 | 0.0000 | 0.1039 | 0.0078 | 0.0084 | 0.0087 | 0.0083 | 0.65 |
| P b | 0.2115 | 0.5000 | 0.1903 | 0.0074 | 0.0085 | 0.0120 | 0.0093 | 0.73 |
| P a | 0.4583 | 0.0000 | 0.3150 | 0.0076 | 0.0083 | 0.0125 | 0.0095 | 0.75 |
| P b | 0.2704 | 0.5000 | 0.4808 | 0.0063 | 0.0075 | 0.0151 | 0.0096 | 0.76 |
| P a | 0.0818 | 0.0000 | 0.6234 | 0.0072 | 0.0079 | 0.0120 | 0.0090 | 0.71 |
| P b | 0.3664 | 0.5000 | 0.9467 | 0.0068 | 0.0082 | 0.0121 | 0.0090 | 0.71 |
| P a | 0.5852 | 0.0000 | 0.0567 | 0.0075 | 0.0078 | 0.0099 | 0.0084 | 0.66 |
| P b | 0.7558 | 0.5000 | 0.2158 | 0.0062 | 0.0064 | 0.0114 | 0.0080 | 0.63 |
| P a | 0.9688 | 0.0000 | 0.3639 | 0.0078 | 0.0088 | 0.0118 | 0.0095 | 0.75 |
| P b | 0.7223 | 0.5000 | 0.4824 | 0.0080 | 0.0084 | 0.0103 | 0.0089 | 0.70 |
| P a | 0.5134 | 0.0000 | 0.5985 | 0.0083 | 0.0090 | 0.0120 | 0.0098 | 0.77 |
| P b | 0.8164 | 0.5000 | 0.9259 | 0.0074 | 0.0076 | 0.0090 | 0.0080 | 0.63 |
| Cu a | 0.2953 | 0.0000 | 0.9239 | 0.0080 | 0.0119 | 0.0338 | 0.0179 | 1.41 |
| Cu b | 0.2358 | 0.5000 | 0.0368 | 0.0093 | 0.0149 | 0.0178 | 0.0140 | 1.11 |
| Cu a | 0.1541 | 0.0000 | 0.1291 | 0.0107 | 0.0114 | 0.0179 | 0.0133 | 1.05 |
| Cu a | 0.2068 | 0.0000 | 0.5255 | 0.0081 | 0.0099 | 0.0146 | 0.0109 | 0.86 |
| Cu a | 0.1562 | 0.0000 | 0.7601 | 0.0124 | 0.0249 | 0.0464 | 0.0279 | 2.20 |
| Cu a | 0.8968 | 0.0000 | 0.9725 | 0.0104 | 0.0135 | 0.0295 | 0.0178 | 1.41 |
| Cu b | 0.0553 | 0.5000 | 0.0507 | 0.0105 | 0.0113 | 0.0263 | 0.0160 | 1.26 |
| Cu a | 0.7058 | 0.0000 | 0.1585 | 0.0078 | 0.0093 | 0.0162 | 0.0111 | 0.88 |
| Cu a | 0.6713 | 0.0000 | 0.5431 | 0.0100 | 0.0132 | 0.0187 | 0.0140 | 1.10 |
| Cu b | 0.6917 | 0.5000 | 0.8266 | 0.0090 | 0.0116 | 0.0134 | 0.0113 | 0.89 |
| In b | 0.5490 | 0.5000 | 0.9444 | 0.0070 | 0.0100 | 0.0128 | 0.0099 | 0.78 |
| In b | 0.3465 | 0.5000 | 0.3108 | 0.0079 | 0.0081 | 0.0107 | 0.0089 | 0.70 |
| In b | 0.9941 | 0.5000 | 0.8685 | 0.0094 | 0.0132 | 0.0161 | 0.0129 | 1.02 |
| In b | 0.2666 | 0.5000 | 0.7969 | 0.0091 | 0.0185 | 0.0231 | 0.0169 | 1.33 |
| In b | 0.9795 | 0.5000 | 0.6847 | 0.0082 | 0.0109 | 0.0122 | 0.0105 | 0.83 |
| In a | 0.1202 | 0.0000 | 0.9469 | 0.0108 | 0.0112 | 0.0123 | 0.0114 | 0.90 |
| In b | 0.8549 | 0.5000 | 0.3637 | 0.0075 | 0.0076 | 0.0098 | 0.0083 | 0.65 |
| In a | 0.6390 | 0.0000 | 0.7291 | 0.0091 | 0.0119 | 0.0177 | 0.0129 | 1.02 |
| In b | 0.7745 | 0.5000 | 0.6536 | 0.0081 | 0.0111 | 0.0190 | 0.0127 | 1.00 |
| In b | 0.4001 | 0.5000 | 0.6364 | 0.0091 | 0.0118 | 0.0151 | 0.0120 | 0.95 |

| T (K) | Mean U of Li | Mean U of Na | Mean U of P | Mean U of Cu | Mean U of In |
| --- | --- | --- | --- | --- | --- |
| 0 | 0.0086 | 0.0051 | 0.0027 | 0.0027 | 0.0018 |
| 100 | 0.0102 | 0.0077 | 0.0039 | 0.0057 | 0.0042 |
| 200 | 0.0141 | 0.0130 | 0.0063 | 0.0105 | 0.0079 |
| 300 | 0.0190 | 0.0188 | 0.0089 | 0.0154 | 0.0116 |
| 400 | 0.0242 | 0.0247 | 0.0117 | 0.0205 | 0.0154 |
| 600 | 0.0352 | 0.0367 | 0.0172 | 0.0306 | 0.0231 |
| 900 | 0.0520 | 0.0548 | 0.0257 | 0.0457 | 0.0346 |

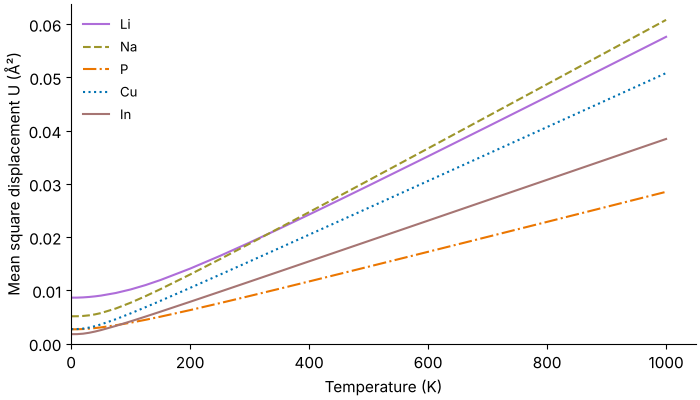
The harmonic mean square displacement along one direction in F1, averaged over directions and over each element's atoms. What remains at 0 K is zero-point motion.

#### The strongest X-ray line, worked through

For 0 0 1, d = 15.1521 Å, so 2θ = 5.83° and sin θ/λ = 0.0330 per Å. Each element's sum is over its atoms in the calculated cell of 48, and holds their phases and thermal factors.

| Element | f (electrons) | Sum, real part | Imaginary part |
| --- | --- | --- | --- |
| Li | 2.86 | 1.756 | 0.959 |
| Na | 10.80 | −2.514 | 2.560 |
| P | 14.76 | −0.419 | 2.708 |
| Cu | 28.75 | 3.598 | −0.836 |
| In | 48.54 | 0.070 | −4.161 |

Adding f times each sum gives |F| = 174.4 electrons. The line's strength is |F|² times the number of equivalent reflections, 2, times the Lorentz and polarisation factor (1 + cos²2θ)/(sin²θ·cos θ) = 770.9. Neutrons have the same form without the factor 1 + cos²2θ.

#### Lines

From 2θ = 3.1° to 70°, 356 distinct reflections reach 1% of the strongest for X-rays or for neutrons. These are the 150 strongest. Reflections that overlap are listed apart.

| h k l | d (Å) | 2θ (°) | Equivalents | X-ray F (electrons) | X-ray strength (strongest = 100) | Neutron F (fm) | Neutron strength (strongest = 100) |
| --- | --- | --- | --- | --- | --- | --- | --- |
| 0 0 1 | 15.1521 | 5.83 | 2 | 174.4 | 100.0 | 13.6 | 28.7 |
| 1 0 0 | 14.3593 | 6.15 | 2 | 66.0 | 12.9 | 16.4 | 37.7 |
| 1 0 −1 | 10.5151 | 8.40 | 2 | 105.9 | 17.7 | 24.0 | 43.1 |
| 1 0 1 | 10.3325 | 8.55 | 2 | 82.2 | 10.3 | 20.4 | 30.1 |
| 0 0 2 | 7.5760 | 11.67 | 2 | 22.4 | 0.4 | 26.6 | 27.7 |
| 2 0 0 | 7.1797 | 12.32 | 2 | 96.1 | 6.7 | 34.0 | 40.6 |
| 1 0 −2 | 6.7497 | 13.11 | 2 | 49.7 | 1.6 | 18.2 | 10.3 |
| 1 0 2 | 6.6526 | 13.30 | 2 | 69.0 | 3.0 | 17.1 | 8.8 |
| 2 0 −1 | 6.5326 | 13.54 | 2 | 118.3 | 8.4 | 3.9 | 0.5 |
| 2 0 1 | 6.4445 | 13.73 | 2 | 128.1 | 9.6 | 10.0 | 2.8 |
| 2 0 −2 | 5.2575 | 16.85 | 2 | 137.7 | 7.3 | 32.1 | 19.5 |
| 2 0 2 | 5.1662 | 17.15 | 2 | 39.8 | 0.6 | 22.7 | 9.4 |
| 0 0 3 | 5.0507 | 17.55 | 2 | 122.2 | 5.3 | 6.2 | 0.7 |
| 1 0 −3 | 4.7909 | 18.50 | 2 | 75.3 | 1.8 | 23.7 | 8.8 |
| 1 0 3 | 4.7386 | 18.71 | 2 | 42.1 | 0.5 | 22.6 | 7.9 |
| 3 0 1 | 4.5413 | 19.53 | 2 | 139.3 | 5.5 | 16.1 | 3.7 |
| 2 0 −3 | 4.1655 | 21.31 | 2 | 201.7 | 9.7 | 77.8 | 72.3 |
| 2 0 3 | 4.0973 | 21.67 | 2 | 182.2 | 7.6 | 27.5 | 8.7 |
| 3 0 −2 | 4.0789 | 21.77 | 2 | 44.1 | 0.4 | 25.4 | 7.4 |
| 3 0 2 | 4.0148 | 22.12 | 2 | 211.5 | 9.8 | 33.8 | 12.7 |
| 1 1 −1 | 3.7709 | 23.57 | 4 | 34.5 | 0.5 | 20.6 | 8.3 |
| 1 1 1 | 3.7623 | 23.63 | 4 | 83.0 | 2.6 | 19.5 | 7.4 |
| 4 0 0 | 3.5898 | 24.78 | 2 | 32.5 | 0.2 | 25.9 | 6.0 |
| 0 1 2 | 3.5646 | 24.96 | 4 | 113.1 | 4.4 | 31.4 | 17.4 |
| 2 1 0 | 3.5206 | 25.28 | 4 | 231.3 | 17.8 | 37.1 | 23.7 |
| 4 0 1 | 3.4795 | 25.58 | 2 | 17.2 | 0.0 | 27.5 | 6.4 |
| 1 1 −2 | 3.4663 | 25.68 | 4 | 64.9 | 1.4 | 19.5 | 6.3 |
| 1 1 2 | 3.4529 | 25.78 | 4 | 136.3 | 5.9 | 36.4 | 21.9 |
| 2 1 −1 | 3.4358 | 25.91 | 4 | 169.0 | 9.0 | 27.2 | 12.1 |
| 2 1 1 | 3.4228 | 26.01 | 4 | 69.6 | 1.5 | 17.3 | 4.9 |
| 2 0 −4 | 3.3748 | 26.39 | 2 | 217.5 | 7.2 | 8.2 | 0.5 |
| 2 0 4 | 3.3263 | 26.78 | 2 | 75.2 | 0.8 | 48.4 | 18.0 |
| 4 0 2 | 3.2223 | 27.66 | 2 | 137.4 | 2.6 | 37.1 | 10.0 |
| 2 1 2 | 3.1823 | 28.02 | 4 | 149.9 | 6.0 | 34.3 | 16.6 |
| 1 1 −3 | 3.0883 | 28.89 | 4 | 114.2 | 3.3 | 20.6 | 5.7 |
| 1 1 3 | 3.0742 | 29.02 | 4 | 129.6 | 4.2 | 25.4 | 8.5 |
| 3 1 −1 | 3.0317 | 29.44 | 4 | 13.8 | 0.0 | 30.7 | 12.1 |
| 0 0 5 | 3.0304 | 29.45 | 2 | 143.1 | 2.5 | 42.4 | 11.5 |
| 3 1 1 | 3.0183 | 29.57 | 4 | 185.3 | 8.2 | 32.4 | 13.3 |
| 3 0 −4 | 2.9960 | 29.80 | 2 | 182.3 | 3.9 | 39.1 | 9.6 |
| 4 0 −3 | 2.9506 | 30.27 | 2 | 224.9 | 5.7 | 51.3 | 16.0 |
| 4 0 3 | 2.9021 | 30.78 | 2 | 129.3 | 1.8 | 38.7 | 8.8 |
| 2 1 3 | 2.8766 | 31.06 | 4 | 183.7 | 7.2 | 17.3 | 3.5 |
| 3 1 −2 | 2.8703 | 31.14 | 4 | 75.9 | 1.2 | 35.5 | 14.5 |
| 3 1 2 | 2.8476 | 31.39 | 4 | 132.6 | 3.7 | 22.5 | 5.7 |
| 5 0 1 | 2.8126 | 31.79 | 2 | 123.2 | 1.5 | 32.0 | 5.7 |
| 0 1 4 | 2.7632 | 32.37 | 4 | 99.1 | 1.9 | 43.6 | 20.4 |
| 1 1 4 | 2.7070 | 33.06 | 4 | 210.4 | 8.3 | 45.2 | 21.1 |
| 4 1 0 | 2.6834 | 33.36 | 4 | 302.9 | 16.8 | 68.9 | 48.3 |
| 5 0 2 | 2.6699 | 33.54 | 2 | 139.5 | 1.8 | 41.8 | 8.8 |
| 4 1 −1 | 2.6482 | 33.82 | 4 | 262.9 | 12.3 | 38.1 | 14.4 |
| 4 1 1 | 2.6363 | 33.98 | 4 | 201.5 | 7.2 | 24.7 | 6.0 |
| 2 1 −4 | 2.5899 | 34.61 | 4 | 196.0 | 6.5 | 28.1 | 7.5 |
| 3 0 5 | 2.5403 | 35.30 | 2 | 246.3 | 4.9 | 37.2 | 6.3 |
| 4 1 2 | 2.5190 | 35.61 | 4 | 58.2 | 0.5 | 23.8 | 5.1 |
| 1 0 −6 | 2.4947 | 35.97 | 2 | 199.4 | 3.1 | 35.3 | 5.5 |
| 0 1 5 | 2.4241 | 37.06 | 4 | 323.2 | 15.2 | 82.9 | 57.5 |
| 1 1 5 | 2.3848 | 37.69 | 4 | 173.5 | 4.2 | 34.8 | 9.8 |
| 3 1 4 | 2.3799 | 37.77 | 4 | 98.5 | 1.4 | 37.4 | 11.3 |
| 2 0 6 | 2.3693 | 37.95 | 2 | 126.9 | 1.1 | 37.7 | 5.7 |
| 4 1 3 | 2.3569 | 38.15 | 4 | 96.0 | 1.3 | 30.4 | 7.4 |
| 4 0 −5 | 2.3359 | 38.51 | 2 | 224.5 | 3.4 | 66.2 | 17.1 |
| 5 1 −1 | 2.3182 | 38.81 | 4 | 214.7 | 6.1 | 47.6 | 17.5 |
| 2 1 −5 | 2.3066 | 39.02 | 4 | 136.7 | 2.4 | 30.5 | 7.1 |
| 4 0 5 | 2.2959 | 39.21 | 2 | 203.0 | 2.7 | 49.1 | 9.1 |
| 6 0 −2 | 2.2937 | 39.25 | 2 | 237.2 | 3.6 | 49.3 | 9.2 |
| 2 1 5 | 2.2870 | 39.37 | 4 | 256.2 | 8.4 | 54.8 | 22.6 |
| 6 0 2 | 2.2707 | 39.66 | 2 | 111.9 | 0.8 | 39.6 | 5.8 |
| 5 0 4 | 2.2694 | 39.68 | 2 | 242.1 | 3.7 | 48.2 | 8.6 |
| 3 0 6 | 2.2175 | 40.65 | 2 | 205.5 | 2.5 | 46.6 | 7.7 |
| 4 1 −4 | 2.2033 | 40.93 | 4 | 214.7 | 5.4 | 47.6 | 15.9 |
| 3 1 −5 | 2.1749 | 41.49 | 4 | 160.8 | 2.9 | 32.7 | 7.3 |
| 0 0 7 | 2.1646 | 41.69 | 2 | 188.1 | 2.0 | 41.7 | 5.9 |
| 0 1 6 | 2.1414 | 42.17 | 4 | 166.1 | 3.0 | 27.9 | 5.2 |
| 5 1 −3 | 2.1354 | 42.29 | 4 | 296.0 | 9.5 | 82.9 | 45.3 |
| 1 1 −6 | 2.1225 | 42.56 | 4 | 214.0 | 4.9 | 32.8 | 7.0 |
| 1 1 6 | 2.1134 | 42.75 | 4 | 259.5 | 7.1 | 57.2 | 21.2 |
| 5 1 3 | 2.1122 | 42.78 | 4 | 261.4 | 7.2 | 53.5 | 18.5 |
| 4 0 −6 | 2.0827 | 43.41 | 2 | 172.2 | 1.5 | 62.1 | 12.2 |
| 5 0 5 | 2.0665 | 43.77 | 2 | 251.3 | 3.2 | 39.5 | 4.8 |
| 6 1 0 | 2.0590 | 43.94 | 4 | 161.3 | 2.6 | 49.0 | 14.8 |
| 6 1 −1 | 2.0444 | 44.27 | 4 | 94.0 | 0.9 | 45.3 | 12.5 |
| 4 1 −5 | 2.0222 | 44.78 | 4 | 217.4 | 4.5 | 56.6 | 19.2 |
| 0 2 0 | 2.0198 | 44.84 | 2 | 729.0 | 25.4 | 183.2 | 100.0 |
| 6 0 4 | 2.0074 | 45.13 | 2 | 148.4 | 1.0 | 43.8 | 5.7 |
| 4 1 5 | 1.9960 | 45.40 | 4 | 157.3 | 2.3 | 43.3 | 10.9 |
| 6 1 −2 | 1.9946 | 45.44 | 4 | 213.8 | 4.2 | 47.0 | 12.9 |
| 6 1 2 | 1.9794 | 45.80 | 4 | 171.2 | 2.7 | 51.1 | 15.0 |
| 5 1 4 | 1.9786 | 45.82 | 4 | 302.3 | 8.3 | 63.4 | 23.1 |
| 3 1 −6 | 1.9656 | 46.14 | 4 | 161.0 | 2.3 | 38.0 | 8.2 |
| 2 2 0 | 1.9443 | 46.68 | 4 | 69.3 | 0.4 | 32.0 | 5.7 |
| 3 1 6 | 1.9439 | 46.69 | 4 | 83.4 | 0.6 | 42.7 | 10.1 |
| 6 1 −3 | 1.9168 | 47.39 | 4 | 159.8 | 2.1 | 35.8 | 7.0 |
| 0 1 7 | 1.9079 | 47.62 | 4 | 140.5 | 1.6 | 35.4 | 6.7 |
| 1 1 −7 | 1.8951 | 47.97 | 4 | 198.2 | 3.2 | 34.9 | 6.5 |
| 6 0 −5 | 1.8944 | 47.99 | 2 | 243.1 | 2.4 | 77.7 | 16.0 |
| 1 1 7 | 1.8875 | 48.17 | 4 | 157.9 | 2.0 | 50.5 | 13.4 |
| 2 2 −2 | 1.8855 | 48.23 | 4 | 101.1 | 0.8 | 30.8 | 5.0 |
| 1 0 −8 | 1.8820 | 48.32 | 2 | 164.3 | 1.1 | 52.9 | 7.3 |
| 5 0 6 | 1.8801 | 48.37 | 2 | 166.4 | 1.1 | 65.8 | 11.3 |
| 4 0 −7 | 1.8682 | 48.70 | 2 | 127.4 | 0.6 | 56.7 | 8.3 |
| 5 1 −5 | 1.8654 | 48.78 | 4 | 97.5 | 0.7 | 36.3 | 6.8 |
| 2 1 7 | 1.8369 | 49.59 | 4 | 132.3 | 1.3 | 39.0 | 7.6 |
| 7 1 0 | 1.8290 | 49.81 | 4 | 120.6 | 1.1 | 39.6 | 7.8 |
| 2 2 −3 | 1.8174 | 50.15 | 4 | 149.7 | 1.7 | 74.7 | 27.5 |
| 7 1 1 | 1.8125 | 50.30 | 4 | 274.0 | 5.5 | 90.4 | 40.0 |
| 3 2 2 | 1.8043 | 50.54 | 4 | 162.3 | 1.9 | 32.3 | 5.1 |
| 3 1 7 | 1.7630 | 51.82 | 4 | 55.2 | 0.2 | 36.5 | 6.2 |
| 2 2 4 | 1.7265 | 53.00 | 4 | 53.6 | 0.2 | 46.0 | 9.5 |
| 0 1 8 | 1.7149 | 53.38 | 4 | 88.7 | 0.5 | 37.5 | 6.2 |
| 4 2 2 | 1.7114 | 53.50 | 4 | 107.5 | 0.7 | 35.0 | 5.4 |
| 1 1 −8 | 1.7060 | 53.68 | 4 | 70.1 | 0.3 | 34.8 | 5.3 |
| 0 2 5 | 1.6807 | 54.56 | 4 | 112.2 | 0.8 | 39.9 | 6.8 |
| 3 2 −4 | 1.6748 | 54.77 | 4 | 138.2 | 1.2 | 36.1 | 5.5 |
| 2 1 −8 | 1.6740 | 54.79 | 4 | 74.4 | 0.3 | 47.6 | 9.7 |
| 4 2 −3 | 1.6667 | 55.05 | 4 | 173.5 | 1.8 | 49.0 | 10.2 |
| 4 2 3 | 1.6578 | 55.37 | 4 | 102.1 | 0.6 | 37.0 | 5.7 |
| 5 2 2 | 1.6108 | 57.14 | 4 | 107.4 | 0.6 | 38.7 | 6.0 |
| 0 1 9 | 1.5540 | 59.43 | 4 | 53.9 | 0.1 | 38.2 | 5.5 |
| 1 1 −9 | 1.5477 | 59.70 | 4 | 103.9 | 0.5 | 40.6 | 6.2 |
| 2 2 6 | 1.5371 | 60.15 | 4 | 99.5 | 0.5 | 36.2 | 4.8 |
| 4 0 −9 | 1.5346 | 60.26 | 2 | 171.2 | 0.7 | 59.0 | 6.4 |
| 4 2 −5 | 1.5279 | 60.55 | 4 | 173.0 | 1.4 | 61.5 | 13.8 |
| 4 2 5 | 1.5165 | 61.05 | 4 | 157.2 | 1.2 | 46.3 | 7.7 |
| 6 2 −2 | 1.5158 | 61.08 | 4 | 185.3 | 1.6 | 45.8 | 7.6 |
| 6 2 2 | 1.5091 | 61.38 | 4 | 85.9 | 0.3 | 37.2 | 5.0 |
| 5 2 4 | 1.5088 | 61.40 | 4 | 187.7 | 1.6 | 44.9 | 7.2 |
| 6 1 −7 | 1.5032 | 61.65 | 4 | 156.1 | 1.1 | 38.9 | 5.4 |
| 3 2 6 | 1.4932 | 62.11 | 4 | 161.5 | 1.2 | 43.4 | 6.6 |
| 7 1 −6 | 1.4924 | 62.15 | 4 | 140.7 | 0.9 | 44.7 | 7.0 |
| 6 1 7 | 1.4807 | 62.69 | 4 | 94.3 | 0.4 | 42.5 | 6.3 |
| 0 2 7 | 1.4768 | 62.88 | 4 | 148.7 | 1.0 | 39.9 | 5.5 |
| 9 1 1 | 1.4745 | 62.99 | 4 | 101.9 | 0.5 | 56.6 | 11.0 |
| 5 1 8 | 1.4622 | 63.58 | 4 | 139.2 | 0.8 | 51.7 | 9.1 |
| 9 1 −2 | 1.4608 | 63.65 | 4 | 139.4 | 0.8 | 64.9 | 14.3 |
| 9 1 2 | 1.4518 | 64.09 | 4 | 40.7 | 0.1 | 42.0 | 5.9 |
| 4 2 −6 | 1.4500 | 64.18 | 4 | 137.2 | 0.8 | 59.4 | 11.8 |
| 6 2 4 | 1.4238 | 65.50 | 4 | 119.6 | 0.6 | 41.9 | 5.7 |
| 1 1 10 | 1.4096 | 66.25 | 4 | 50.0 | 0.1 | 48.6 | 7.6 |
| 6 1 −8 | 1.4046 | 66.52 | 4 | 135.9 | 0.7 | 48.5 | 7.5 |
| 2 1 −10 | 1.3962 | 66.97 | 4 | 160.8 | 1.0 | 64.8 | 13.2 |
| 6 2 −5 | 1.3818 | 67.76 | 4 | 197.6 | 1.5 | 73.9 | 17.0 |
| 7 2 3 | 1.3797 | 67.88 | 4 | 104.0 | 0.4 | 40.2 | 5.0 |
| 1 2 −8 | 1.3769 | 68.03 | 4 | 132.2 | 0.7 | 49.7 | 7.6 |
| 5 2 6 | 1.3762 | 68.07 | 4 | 134.0 | 0.7 | 62.2 | 11.9 |
| 9 1 4 | 1.3741 | 68.19 | 4 | 173.8 | 1.1 | 53.8 | 8.9 |
| 4 2 −7 | 1.3715 | 68.34 | 4 | 102.6 | 0.4 | 54.4 | 9.1 |
| 6 2 5 | 1.3692 | 68.47 | 4 | 116.8 | 0.5 | 39.9 | 4.9 |
| 5 1 9 | 1.3576 | 69.14 | 4 | 158.4 | 0.9 | 53.5 | 8.6 |
| 10 1 1 | 1.3457 | 69.84 | 4 | 201.9 | 1.4 | 42.4 | 5.4 |

### Limits

As a test, six supercells were drawn from the harmonic phonons' own distribution of displacements, with zero-point motion. This is the rms force that the harmonic constants miss in them, as a share of the whole, at the first of 100, 300 and 600 K where it passes 40%. The test's supercell is smaller than the phonons', and has harmonic constants of its own. A large share need not shift an element's mean frequency much.

| T (K) | All atoms of F1 | Li | Na | P | Cu | In |
| --- | --- | --- | --- | --- | --- | --- |
| 600 | 39% | 41% | 38% | 37% | 45% | 34% |

Texture, absorption, anomalous scattering and diffuse scattering are left out. The peaks' angles have no error bar, since the learned potential's relaxed structure is too far from DFT's for their lines to be compared. Each ordering is periodic, so lines that come only from its order would be weaker, broader or absent in a disordered sample. Neutrons are strongly absorbed by natural In, and that absorption is left out. For these phonons DFT's structure of F1 was relaxed afresh in the learned potential, which changed it by 0.1% in volume and up to 0.34 Å in an atom's place. Only the thermal motion and expansion come from the result, which can differ from the search's structure too. For Cu in F1 45% of the rms force isn't harmonic at 600 K, so that element's motion is rough from there. No separate long-range electric term is added to the phonons, so the splitting of longitudinal from transverse optical modes is missing at Γ and rough near it.

## Local structure and the atoms' vibrations of polymorph F1

The phonons here are calculated in the learned interatomic potential that was used for the structure search.

Total scattering and X-ray absorption fine structure see distances between atoms, blurred by vibration. Neighbours tend to move together, so the blur is less than their separate motions would give. For two atoms joined by the unit vector d, the mean square relative displacement is σ² = d·U₁·d + d·U₂·d − 2⟨(d·u₁)(d·u₂)⟩, where U is an atom's own mean square displacement and the last term is summed over all the phonons with their phases.

Polymorph F1's values are those of ordering F1-1 (Pm, 48 atoms) alone. It stands for 100% of the weight at 300 K, which is its own and that of any other orderings that weren't calculated and are assigned to it. It is periodic, so disorder among the sites isn't included.

### Polymorph F1

The phonons are the learned potential's, from a supercell of 2592 atoms and a mesh of 16×4×4 wave vectors. Distances are those of its static structure, with no thermal expansion.

#### Near contacts

Each row is a set of contacts that symmetry makes equal, in the first shell of its two elements. Two elements are listed if their shortest distance is within 1.25 times the larger of their nearest-neighbour distances. A shell ends at the widest gap in their distances that begins within 1.35 times the shortest. σ² is in Å². The last column is the share of the two atoms' separate motion at 300 K that their moving together removes.

| Pair | Length (Å) | In the primitive cell | σ² at 20 K | σ² at 100 K | σ² at 200 K | σ² at 300 K | σ² at 450 K | σ² at 600 K | Correlation |
| --- | --- | --- | --- | --- | --- | --- | --- | --- | --- |
| Li–Li | 2.556 | 1 | 0.0118 | 0.0122 | 0.0139 | 0.0169 | 0.0225 | 0.0285 | 40% |
| Li–Li | 2.703 | 2 | 0.0127 | 0.0134 | 0.0160 | 0.0199 | 0.0269 | 0.0344 | 33% |
| Li–Li | 2.707 | 1 | 0.0142 | 0.0148 | 0.0181 | 0.0230 | 0.0315 | 0.0405 | 36% |
| Li–Li | 2.828 | 2 | 0.0137 | 0.0145 | 0.0176 | 0.0222 | 0.0303 | 0.0389 | 27% |
| Li–Li | 2.948 | 1 | 0.0145 | 0.0153 | 0.0188 | 0.0240 | 0.0330 | 0.0425 | 22% |
| Li–Li | 3.079 | 2 | 0.0178 | 0.0209 | 0.0292 | 0.0395 | 0.0562 | 0.0735 | 18% |
| Na–Li | 2.942 | 2 | 0.0106 | 0.0116 | 0.0153 | 0.0202 | 0.0283 | 0.0368 | 33% |
| Na–Li | 3.012 | 1 | 0.0104 | 0.0115 | 0.0150 | 0.0197 | 0.0276 | 0.0359 | 28% |
| Na–Li | 3.044 | 1 | 0.0110 | 0.0120 | 0.0158 | 0.0209 | 0.0293 | 0.0381 | 30% |
| Na–Li | 3.209 | 2 | 0.0141 | 0.0166 | 0.0241 | 0.0332 | 0.0478 | 0.0628 | 36% |
| Na–Li | 3.468 | 1 | 0.0110 | 0.0127 | 0.0176 | 0.0236 | 0.0335 | 0.0437 | 18% |
| Na–Li | 3.640 | 1 | 0.0146 | 0.0183 | 0.0276 | 0.0385 | 0.0557 | 0.0732 | 12% |
| Na–Li | 3.830 | 1 | 0.0135 | 0.0168 | 0.0247 | 0.0342 | 0.0493 | 0.0648 | 10% |
| Li–P | 2.417 | 1 | 0.0072 | 0.0074 | 0.0084 | 0.0101 | 0.0133 | 0.0169 | 51% |
| Li–P | 2.505 | 1 | 0.0080 | 0.0083 | 0.0099 | 0.0124 | 0.0168 | 0.0215 | 45% |
| Li–P | 2.506 | 1 | 0.0078 | 0.0081 | 0.0096 | 0.0119 | 0.0161 | 0.0206 | 48% |
| Li–P | 2.530 | 2 | 0.0086 | 0.0091 | 0.0110 | 0.0140 | 0.0192 | 0.0247 | 37% |
| Li–P | 2.537 | 1 | 0.0081 | 0.0086 | 0.0104 | 0.0131 | 0.0178 | 0.0228 | 32% |
| Li–P | 2.553 | 2 | 0.0091 | 0.0098 | 0.0122 | 0.0156 | 0.0216 | 0.0279 | 37% |
| Li–P | 2.566 | 2 | 0.0088 | 0.0095 | 0.0119 | 0.0152 | 0.0210 | 0.0271 | 33% |
| Li–P | 2.575 | 2 | 0.0093 | 0.0102 | 0.0130 | 0.0169 | 0.0235 | 0.0304 | 30% |
| Li–P | 2.578 | 1 | 0.0092 | 0.0098 | 0.0122 | 0.0157 | 0.0217 | 0.0280 | 41% |
| Li–P | 2.588 | 1 | 0.0094 | 0.0100 | 0.0125 | 0.0162 | 0.0224 | 0.0289 | 35% |
| Li–P | 2.594 | 1 | 0.0102 | 0.0109 | 0.0141 | 0.0184 | 0.0258 | 0.0335 | 43% |
| Li–P | 2.599 | 1 | 0.0091 | 0.0098 | 0.0125 | 0.0162 | 0.0224 | 0.0290 | 37% |
| Li–P | 2.616 | 1 | 0.0095 | 0.0102 | 0.0129 | 0.0168 | 0.0233 | 0.0302 | 27% |
| Li–P | 2.616 | 2 | 0.0093 | 0.0100 | 0.0127 | 0.0164 | 0.0228 | 0.0295 | 26% |
| Li–P | 2.623 | 2 | 0.0094 | 0.0103 | 0.0134 | 0.0175 | 0.0244 | 0.0316 | 25% |
| Li–P | 2.662 | 1 | 0.0100 | 0.0110 | 0.0144 | 0.0190 | 0.0266 | 0.0346 | 25% |
| Li–P | 2.711 | 2 | 0.0141 | 0.0175 | 0.0264 | 0.0369 | 0.0534 | 0.0703 | 20% |
| Li–P | 2.718 | 2 | 0.0124 | 0.0139 | 0.0193 | 0.0262 | 0.0374 | 0.0490 | 22% |
| Li–P | 2.732 | 1 | 0.0118 | 0.0133 | 0.0183 | 0.0248 | 0.0353 | 0.0462 | 18% |
| Li–P | 3.121 | 2 | 0.0165 | 0.0231 | 0.0372 | 0.0530 | 0.0776 | 0.1026 | −10% |
| Li–Cu | 2.529 | 2 | 0.0079 | 0.0084 | 0.0104 | 0.0133 | 0.0183 | 0.0236 | 44% |
| Li–Cu | 2.549 | 1 | 0.0079 | 0.0084 | 0.0105 | 0.0134 | 0.0185 | 0.0239 | 46% |
| Li–Cu | 2.553 | 1 | 0.0078 | 0.0087 | 0.0111 | 0.0144 | 0.0199 | 0.0257 | 49% |
| Li–Cu | 2.592 | 1 | 0.0082 | 0.0089 | 0.0113 | 0.0146 | 0.0202 | 0.0261 | 40% |
| Li–Cu | 2.603 | 1 | 0.0097 | 0.0105 | 0.0138 | 0.0183 | 0.0257 | 0.0335 | 58% |
| Li–Cu | 2.629 | 2 | 0.0088 | 0.0097 | 0.0127 | 0.0168 | 0.0234 | 0.0305 | 37% |
| Li–Cu | 2.631 | 2 | 0.0088 | 0.0096 | 0.0124 | 0.0162 | 0.0226 | 0.0293 | 37% |
| Li–Cu | 2.677 | 1 | 0.0101 | 0.0110 | 0.0147 | 0.0196 | 0.0277 | 0.0361 | 36% |
| Li–Cu | 2.683 | 2 | 0.0094 | 0.0108 | 0.0146 | 0.0195 | 0.0275 | 0.0359 | 39% |
| Li–Cu | 2.758 | 1 | 0.0110 | 0.0130 | 0.0186 | 0.0255 | 0.0365 | 0.0479 | 43% |
| Li–Cu | 2.893 | 2 | 0.0109 | 0.0153 | 0.0237 | 0.0331 | 0.0480 | 0.0632 | 18% |
| Li–Cu | 2.900 | 2 | 0.0130 | 0.0154 | 0.0228 | 0.0317 | 0.0458 | 0.0603 | 21% |
| Li–Cu | 2.998 | 2 | 0.0145 | 0.0191 | 0.0301 | 0.0427 | 0.0623 | 0.0822 | 18% |
| Li–In | 2.682 | 1 | 0.0074 | 0.0079 | 0.0096 | 0.0122 | 0.0167 | 0.0214 | 52% |
| Li–In | 2.735 | 1 | 0.0071 | 0.0075 | 0.0091 | 0.0115 | 0.0156 | 0.0201 | 45% |
| Li–In | 2.942 | 2 | 0.0079 | 0.0087 | 0.0112 | 0.0145 | 0.0202 | 0.0262 | 34% |
| Li–In | 2.964 | 1 | 0.0093 | 0.0111 | 0.0156 | 0.0211 | 0.0300 | 0.0392 | 33% |
| Li–In | 3.019 | 2 | 0.0087 | 0.0101 | 0.0138 | 0.0184 | 0.0260 | 0.0340 | 27% |
| Li–In | 3.047 | 1 | 0.0092 | 0.0103 | 0.0139 | 0.0186 | 0.0262 | 0.0342 | 33% |
| Li–In | 3.099 | 1 | 0.0116 | 0.0140 | 0.0205 | 0.0284 | 0.0409 | 0.0538 | 19% |
| Li–In | 3.118 | 2 | 0.0094 | 0.0105 | 0.0142 | 0.0189 | 0.0268 | 0.0349 | 31% |
| Li–In | 3.165 | 2 | 0.0116 | 0.0143 | 0.0212 | 0.0294 | 0.0424 | 0.0557 | 22% |
| Li–In | 3.184 | 2 | 0.0120 | 0.0145 | 0.0213 | 0.0296 | 0.0427 | 0.0562 | 25% |
| Li–In | 3.240 | 2 | 0.0097 | 0.0116 | 0.0163 | 0.0222 | 0.0316 | 0.0414 | 25% |
| Li–In | 3.243 | 1 | 0.0116 | 0.0150 | 0.0229 | 0.0320 | 0.0463 | 0.0610 | 10% |
| Li–In | 3.342 | 2 | 0.0122 | 0.0150 | 0.0223 | 0.0311 | 0.0450 | 0.0592 | 11% |
| Li–In | 3.377 | 1 | 0.0110 | 0.0137 | 0.0202 | 0.0279 | 0.0402 | 0.0529 | 23% |
| Na–Na | 3.325 | 2 | 0.0085 | 0.0106 | 0.0167 | 0.0236 | 0.0344 | 0.0455 | 28% |
| Na–Na | 3.376 | 2 | 0.0087 | 0.0110 | 0.0174 | 0.0248 | 0.0362 | 0.0478 | 25% |
| Na–Na | 3.383 | 2 | 0.0085 | 0.0107 | 0.0167 | 0.0237 | 0.0346 | 0.0457 | 25% |
| Na–Na | 3.386 | 2 | 0.0091 | 0.0118 | 0.0189 | 0.0269 | 0.0394 | 0.0520 | 30% |
| Na–Na | 3.445 | 2 | 0.0093 | 0.0119 | 0.0192 | 0.0273 | 0.0400 | 0.0529 | 25% |
| Na–P | 2.801 | 1 | 0.0054 | 0.0061 | 0.0085 | 0.0116 | 0.0166 | 0.0217 | 50% |
| Na–P | 2.847 | 1 | 0.0058 | 0.0066 | 0.0095 | 0.0131 | 0.0188 | 0.0247 | 47% |
| Na–P | 2.913 | 2 | 0.0062 | 0.0073 | 0.0109 | 0.0152 | 0.0219 | 0.0288 | 31% |
| Na–P | 2.915 | 2 | 0.0064 | 0.0077 | 0.0116 | 0.0163 | 0.0236 | 0.0310 | 38% |
| Na–P | 2.933 | 1 | 0.0066 | 0.0081 | 0.0124 | 0.0174 | 0.0253 | 0.0334 | 38% |
| Na–P | 2.947 | 1 | 0.0065 | 0.0078 | 0.0117 | 0.0163 | 0.0236 | 0.0311 | 34% |
| Na–P | 2.971 | 1 | 0.0069 | 0.0085 | 0.0132 | 0.0185 | 0.0270 | 0.0356 | 30% |
| Na–P | 2.980 | 2 | 0.0070 | 0.0087 | 0.0135 | 0.0191 | 0.0278 | 0.0367 | 33% |
| Na–P | 2.987 | 2 | 0.0065 | 0.0080 | 0.0123 | 0.0172 | 0.0250 | 0.0329 | 28% |
| Na–P | 2.991 | 2 | 0.0069 | 0.0086 | 0.0133 | 0.0188 | 0.0273 | 0.0360 | 28% |
| Na–P | 3.008 | 2 | 0.0069 | 0.0086 | 0.0133 | 0.0187 | 0.0273 | 0.0360 | 25% |
| Na–P | 3.009 | 2 | 0.0069 | 0.0087 | 0.0135 | 0.0190 | 0.0276 | 0.0365 | 25% |
| Na–P | 3.022 | 1 | 0.0069 | 0.0084 | 0.0128 | 0.0180 | 0.0262 | 0.0345 | 30% |
| Na–P | 3.051 | 2 | 0.0072 | 0.0098 | 0.0159 | 0.0226 | 0.0331 | 0.0437 | 24% |
| Na–P | 3.059 | 1 | 0.0074 | 0.0099 | 0.0158 | 0.0224 | 0.0328 | 0.0434 | 21% |
| Na–P | 3.064 | 2 | 0.0071 | 0.0089 | 0.0140 | 0.0198 | 0.0289 | 0.0381 | 21% |
| Na–P | 3.081 | 2 | 0.0071 | 0.0092 | 0.0145 | 0.0206 | 0.0300 | 0.0396 | 20% |
| Na–P | 3.088 | 2 | 0.0076 | 0.0099 | 0.0158 | 0.0225 | 0.0329 | 0.0434 | 19% |
| Na–P | 3.133 | 1 | 0.0089 | 0.0129 | 0.0218 | 0.0314 | 0.0463 | 0.0613 | 16% |
| Na–P | 3.147 | 1 | 0.0075 | 0.0107 | 0.0176 | 0.0251 | 0.0369 | 0.0488 | 12% |
| Na–P | 3.216 | 1 | 0.0093 | 0.0145 | 0.0248 | 0.0359 | 0.0531 | 0.0704 | 7% |
| Na–P | 3.257 | 2 | 0.0093 | 0.0140 | 0.0240 | 0.0347 | 0.0512 | 0.0679 | 10% |
| Na–P | 3.345 | 2 | 0.0093 | 0.0150 | 0.0259 | 0.0376 | 0.0556 | 0.0738 | 6% |
| Na–P | 3.380 | 2 | 0.0089 | 0.0128 | 0.0216 | 0.0311 | 0.0459 | 0.0607 | 5% |
| Na–P | 3.666 | 1 | 0.0074 | 0.0097 | 0.0155 | 0.0220 | 0.0321 | 0.0425 | 6% |
| Na–Cu | 2.834 | 1 | 0.0055 | 0.0073 | 0.0115 | 0.0164 | 0.0239 | 0.0316 | 51% |
| Na–Cu | 2.889 | 1 | 0.0058 | 0.0072 | 0.0113 | 0.0160 | 0.0233 | 0.0308 | 43% |
| Na–Cu | 2.935 | 1 | 0.0071 | 0.0104 | 0.0175 | 0.0252 | 0.0372 | 0.0492 | 58% |
| Na–Cu | 2.954 | 1 | 0.0064 | 0.0084 | 0.0137 | 0.0196 | 0.0287 | 0.0380 | 39% |
| Na–Cu | 2.990 | 1 | 0.0062 | 0.0082 | 0.0132 | 0.0189 | 0.0277 | 0.0366 | 35% |
| Na–Cu | 3.007 | 1 | 0.0067 | 0.0093 | 0.0153 | 0.0220 | 0.0323 | 0.0428 | 34% |
| Na–Cu | 3.013 | 2 | 0.0060 | 0.0077 | 0.0123 | 0.0175 | 0.0256 | 0.0339 | 30% |
| Na–Cu | 3.031 | 1 | 0.0068 | 0.0095 | 0.0157 | 0.0226 | 0.0332 | 0.0439 | 30% |
| Na–Cu | 3.035 | 2 | 0.0072 | 0.0100 | 0.0168 | 0.0243 | 0.0357 | 0.0473 | 36% |
| Na–Cu | 3.070 | 2 | 0.0064 | 0.0084 | 0.0137 | 0.0196 | 0.0287 | 0.0380 | 28% |
| Na–Cu | 3.079 | 1 | 0.0075 | 0.0108 | 0.0182 | 0.0264 | 0.0389 | 0.0516 | 31% |
| Na–Cu | 3.102 | 2 | 0.0068 | 0.0094 | 0.0155 | 0.0223 | 0.0328 | 0.0434 | 27% |
| Na–In | 3.029 | 1 | 0.0049 | 0.0063 | 0.0099 | 0.0140 | 0.0204 | 0.0269 | 62% |
| Na–In | 3.145 | 2 | 0.0052 | 0.0069 | 0.0110 | 0.0157 | 0.0230 | 0.0304 | 41% |
| Na–In | 3.252 | 2 | 0.0065 | 0.0094 | 0.0158 | 0.0229 | 0.0338 | 0.0448 | 38% |
| Na–In | 3.260 | 2 | 0.0059 | 0.0079 | 0.0129 | 0.0185 | 0.0271 | 0.0359 | 34% |
| Na–In | 3.266 | 2 | 0.0053 | 0.0068 | 0.0108 | 0.0153 | 0.0224 | 0.0296 | 32% |
| Na–In | 3.295 | 2 | 0.0064 | 0.0098 | 0.0167 | 0.0242 | 0.0357 | 0.0474 | 45% |
| Na–In | 3.316 | 1 | 0.0057 | 0.0076 | 0.0124 | 0.0177 | 0.0259 | 0.0343 | 32% |
| Na–In | 3.317 | 2 | 0.0058 | 0.0082 | 0.0135 | 0.0194 | 0.0285 | 0.0378 | 29% |
| Na–In | 3.327 | 2 | 0.0069 | 0.0106 | 0.0183 | 0.0266 | 0.0394 | 0.0522 | 30% |
| Na–In | 3.331 | 1 | 0.0050 | 0.0065 | 0.0102 | 0.0144 | 0.0211 | 0.0279 | 28% |
| Na–In | 3.351 | 2 | 0.0059 | 0.0079 | 0.0130 | 0.0186 | 0.0273 | 0.0362 | 28% |
| Na–In | 3.351 | 1 | 0.0055 | 0.0072 | 0.0116 | 0.0165 | 0.0242 | 0.0321 | 29% |
| Na–In | 3.369 | 1 | 0.0053 | 0.0070 | 0.0113 | 0.0161 | 0.0236 | 0.0313 | 29% |
| Na–In | 3.381 | 1 | 0.0061 | 0.0084 | 0.0138 | 0.0199 | 0.0293 | 0.0388 | 24% |
| Na–In | 3.585 | 2 | 0.0076 | 0.0123 | 0.0216 | 0.0315 | 0.0466 | 0.0619 | 24% |
| Na–In | 3.823 | 1 | 0.0068 | 0.0101 | 0.0173 | 0.0252 | 0.0372 | 0.0493 | 20% |
| Cu–P | 2.265 | 2 | 0.0026 | 0.0028 | 0.0036 | 0.0047 | 0.0066 | 0.0086 | 72% |
| Cu–P | 2.318 | 2 | 0.0029 | 0.0032 | 0.0043 | 0.0057 | 0.0080 | 0.0104 | 61% |
| Cu–P | 2.320 | 1 | 0.0030 | 0.0033 | 0.0044 | 0.0059 | 0.0084 | 0.0109 | 66% |
| Cu–P | 2.326 | 2 | 0.0030 | 0.0033 | 0.0044 | 0.0058 | 0.0083 | 0.0108 | 61% |
| Cu–P | 2.328 | 1 | 0.0030 | 0.0033 | 0.0045 | 0.0060 | 0.0084 | 0.0110 | 66% |
| Cu–P | 2.340 | 1 | 0.0033 | 0.0036 | 0.0049 | 0.0066 | 0.0094 | 0.0122 | 73% |
| Cu–P | 2.342 | 1 | 0.0032 | 0.0036 | 0.0050 | 0.0068 | 0.0096 | 0.0126 | 62% |
| Cu–P | 2.345 | 2 | 0.0032 | 0.0036 | 0.0051 | 0.0069 | 0.0098 | 0.0128 | 64% |
| Cu–P | 2.361 | 1 | 0.0033 | 0.0036 | 0.0050 | 0.0068 | 0.0096 | 0.0126 | 65% |
| Cu–P | 2.362 | 1 | 0.0034 | 0.0039 | 0.0055 | 0.0075 | 0.0107 | 0.0140 | 64% |
| Cu–P | 2.371 | 2 | 0.0033 | 0.0038 | 0.0053 | 0.0072 | 0.0103 | 0.0135 | 62% |
| Cu–P | 2.375 | 1 | 0.0033 | 0.0039 | 0.0055 | 0.0075 | 0.0108 | 0.0141 | 60% |
| Cu–P | 2.381 | 2 | 0.0033 | 0.0037 | 0.0052 | 0.0071 | 0.0102 | 0.0133 | 63% |
| Cu–P | 2.426 | 2 | 0.0039 | 0.0051 | 0.0078 | 0.0110 | 0.0159 | 0.0210 | 49% |
| Cu–P | 2.448 | 1 | 0.0040 | 0.0051 | 0.0079 | 0.0111 | 0.0162 | 0.0213 | 48% |
| Cu–P | 2.463 | 1 | 0.0045 | 0.0061 | 0.0098 | 0.0139 | 0.0203 | 0.0269 | 46% |
| In–P | 2.569 | 2 | 0.0026 | 0.0028 | 0.0037 | 0.0049 | 0.0068 | 0.0089 | 70% |
| In–P | 2.575 | 2 | 0.0026 | 0.0029 | 0.0038 | 0.0051 | 0.0072 | 0.0094 | 70% |
| In–P | 2.588 | 1 | 0.0026 | 0.0029 | 0.0039 | 0.0053 | 0.0075 | 0.0097 | 67% |
| In–P | 2.589 | 1 | 0.0024 | 0.0027 | 0.0037 | 0.0050 | 0.0070 | 0.0091 | 65% |
| In–P | 2.600 | 1 | 0.0025 | 0.0029 | 0.0039 | 0.0052 | 0.0074 | 0.0096 | 63% |
| In–P | 2.622 | 1 | 0.0029 | 0.0032 | 0.0045 | 0.0061 | 0.0087 | 0.0114 | 66% |
| In–P | 2.624 | 1 | 0.0027 | 0.0031 | 0.0044 | 0.0059 | 0.0084 | 0.0110 | 68% |
| In–P | 2.650 | 2 | 0.0028 | 0.0033 | 0.0047 | 0.0064 | 0.0091 | 0.0120 | 63% |
| In–P | 2.650 | 1 | 0.0029 | 0.0033 | 0.0047 | 0.0064 | 0.0091 | 0.0119 | 67% |
| In–P | 2.652 | 1 | 0.0029 | 0.0033 | 0.0046 | 0.0063 | 0.0090 | 0.0118 | 67% |
| In–P | 2.660 | 2 | 0.0029 | 0.0034 | 0.0049 | 0.0067 | 0.0096 | 0.0126 | 68% |
| In–P | 2.664 | 2 | 0.0030 | 0.0036 | 0.0052 | 0.0071 | 0.0102 | 0.0134 | 61% |
| In–P | 2.719 | 1 | 0.0033 | 0.0043 | 0.0066 | 0.0093 | 0.0135 | 0.0177 | 57% |
| In–P | 2.750 | 1 | 0.0035 | 0.0045 | 0.0070 | 0.0098 | 0.0143 | 0.0188 | 50% |
| In–P | 2.905 | 1 | 0.0052 | 0.0078 | 0.0132 | 0.0192 | 0.0283 | 0.0376 | 35% |
| In–P | 2.990 | 1 | 0.0039 | 0.0061 | 0.0101 | 0.0145 | 0.0214 | 0.0283 | 25% |
| Cu–Cu | 2.668 | 2 | 0.0043 | 0.0070 | 0.0123 | 0.0179 | 0.0266 | 0.0352 | 34% |
| Cu–Cu | 2.677 | 1 | 0.0045 | 0.0072 | 0.0126 | 0.0184 | 0.0273 | 0.0362 | 42% |
| Cu–Cu | 2.696 | 2 | 0.0044 | 0.0067 | 0.0117 | 0.0170 | 0.0251 | 0.0333 | 35% |
| Cu–Cu | 2.834 | 2 | 0.0051 | 0.0095 | 0.0172 | 0.0253 | 0.0376 | 0.0500 | 13% |
| Cu–Cu | 3.153 | 2 | 0.0060 | 0.0121 | 0.0224 | 0.0331 | 0.0493 | 0.0656 | 2% |
| In–Cu | 2.539 | 1 | 0.0022 | 0.0026 | 0.0039 | 0.0054 | 0.0079 | 0.0103 | 77% |
| In–Cu | 2.594 | 2 | 0.0025 | 0.0031 | 0.0048 | 0.0068 | 0.0100 | 0.0132 | 68% |
| In–Cu | 2.665 | 2 | 0.0027 | 0.0036 | 0.0059 | 0.0084 | 0.0123 | 0.0163 | 63% |
| In–Cu | 2.692 | 1 | 0.0030 | 0.0040 | 0.0067 | 0.0097 | 0.0142 | 0.0188 | 60% |
| In–Cu | 2.713 | 2 | 0.0036 | 0.0058 | 0.0101 | 0.0148 | 0.0219 | 0.0291 | 68% |
| In–Cu | 2.765 | 1 | 0.0032 | 0.0046 | 0.0078 | 0.0114 | 0.0168 | 0.0222 | 53% |
| In–Cu | 2.766 | 1 | 0.0032 | 0.0050 | 0.0087 | 0.0126 | 0.0187 | 0.0248 | 33% |
| In–Cu | 2.787 | 1 | 0.0035 | 0.0057 | 0.0100 | 0.0147 | 0.0217 | 0.0288 | 45% |
| In–Cu | 2.811 | 1 | 0.0041 | 0.0076 | 0.0137 | 0.0202 | 0.0300 | 0.0399 | 39% |
| In–Cu | 2.851 | 1 | 0.0037 | 0.0060 | 0.0106 | 0.0155 | 0.0229 | 0.0304 | 46% |
| In–Cu | 2.924 | 2 | 0.0045 | 0.0093 | 0.0173 | 0.0255 | 0.0380 | 0.0505 | 29% |
| In–Cu | 2.956 | 2 | 0.0044 | 0.0083 | 0.0151 | 0.0223 | 0.0332 | 0.0441 | 20% |
| In–Cu | 2.971 | 2 | 0.0047 | 0.0090 | 0.0165 | 0.0244 | 0.0363 | 0.0482 | 31% |
| In–Cu | 2.996 | 2 | 0.0046 | 0.0091 | 0.0169 | 0.0249 | 0.0370 | 0.0493 | 14% |
| In–Cu | 3.140 | 2 | 0.0063 | 0.0155 | 0.0297 | 0.0441 | 0.0659 | 0.0877 | 9% |
| In–Cu | 3.160 | 1 | 0.0054 | 0.0120 | 0.0226 | 0.0335 | 0.0500 | 0.0665 | 11% |
| In–Cu | 3.250 | 2 | 0.0053 | 0.0122 | 0.0229 | 0.0340 | 0.0507 | 0.0674 | 15% |
| In–In | 2.761 | 1 | 0.0017 | 0.0021 | 0.0034 | 0.0047 | 0.0069 | 0.0091 | 77% |
| In–In | 2.927 | 2 | 0.0023 | 0.0035 | 0.0060 | 0.0088 | 0.0130 | 0.0172 | 64% |
| In–In | 2.927 | 1 | 0.0023 | 0.0033 | 0.0056 | 0.0080 | 0.0119 | 0.0157 | 63% |
| In–In | 3.020 | 2 | 0.0026 | 0.0043 | 0.0076 | 0.0111 | 0.0164 | 0.0218 | 61% |
| In–In | 3.163 | 1 | 0.0034 | 0.0072 | 0.0134 | 0.0197 | 0.0294 | 0.0391 | 37% |

Where a shell is narrow, a measurement sees its thermal σ² and the static variance of its lengths added together. By kind, and split at any gap of over 0.2 Å, these are:

| Pair | Contacts in the primitive cell | Mean length (Å) | Static variance (Å²) | Thermal σ² at 20 K (Å²) | At 300 K | Range of lengths (Å) | Range of σ² at 300 K |
| --- | --- | --- | --- | --- | --- | --- | --- |
| Li–Li | 9 | 2.826 | 0.0289 | 0.0143 | 0.0252 | 2.556 to 3.079 | 0.0169 to 0.0395 |
| Na–Li from 2.94 Å | 6 | 3.060 | 0.0125 | 0.0118 | 0.0246 | 2.942 to 3.209 | 0.0197 to 0.0332 |
| Na–Li from 3.47 Å | 3 | 3.646 | 0.0219 | 0.0130 | 0.0321 | 3.468 to 3.830 | 0.0236 to 0.0385 |
| Li–P from 2.42 Å | 27 | 2.597 | 0.0055 | 0.0097 | 0.0182 | 2.417 to 2.732 | 0.0101 to 0.0369 |
| Li–P from 3.12 Å | 2 | 3.121 | 0.0000 | 0.0165 | 0.0530 | 3.121 to 3.121 | 0.0530 to 0.0530 |
| Li–Cu | 20 | 2.713 | 0.0238 | 0.0101 | 0.0226 | 2.529 to 2.998 | 0.0133 to 0.0427 |
| Li–In from 2.68 Å | 2 | 2.708 | 0.0007 | 0.0073 | 0.0118 | 2.682 to 2.735 | 0.0115 to 0.0122 |
| Li–In from 2.94 Å | 19 | 3.145 | 0.0170 | 0.0103 | 0.0240 | 2.942 to 3.377 | 0.0145 to 0.0320 |
| Na–Na | 10 | 3.383 | 0.0015 | 0.0088 | 0.0253 | 3.325 to 3.445 | 0.0236 to 0.0273 |
| Na–P from 2.80 Å | 38 | 3.058 | 0.0201 | 0.0073 | 0.0220 | 2.801 to 3.380 | 0.0116 to 0.0376 |
| Na–P from 3.67 Å | 1 | 3.666 | 0.0000 | 0.0074 | 0.0220 | 3.666 to 3.666 | 0.0220 to 0.0220 |
| Na–Cu | 16 | 3.010 | 0.0053 | 0.0065 | 0.0209 | 2.834 to 3.102 | 0.0160 to 0.0264 |
| Na–In from 3.03 Å | 22 | 3.282 | 0.0067 | 0.0058 | 0.0192 | 3.029 to 3.381 | 0.0140 to 0.0266 |
| Na–In from 3.58 Å | 2 | 3.585 | 0.0000 | 0.0076 | 0.0315 | 3.585 to 3.585 | 0.0315 to 0.0315 |
| Na–In from 3.82 Å | 1 | 3.823 | 0.0000 | 0.0068 | 0.0252 | 3.823 to 3.823 | 0.0252 to 0.0252 |
| Cu–P | 23 | 2.357 | 0.0024 | 0.0033 | 0.0073 | 2.265 to 2.463 | 0.0047 to 0.0139 |
| In–P | 21 | 2.663 | 0.0109 | 0.0030 | 0.0073 | 2.569 to 2.990 | 0.0049 to 0.0192 |
| Cu–Cu from 2.67 Å | 7 | 2.725 | 0.0049 | 0.0046 | 0.0198 | 2.668 to 2.834 | 0.0170 to 0.0253 |
| Cu–Cu from 3.15 Å | 2 | 3.153 | 0.0000 | 0.0060 | 0.0331 | 3.153 to 3.153 | 0.0331 to 0.0331 |
| In–Cu | 26 | 2.877 | 0.0404 | 0.0040 | 0.0205 | 2.539 to 3.250 | 0.0054 to 0.0441 |
| In–In | 7 | 2.964 | 0.0130 | 0.0025 | 0.0103 | 2.761 to 3.163 | 0.0047 to 0.0197 |

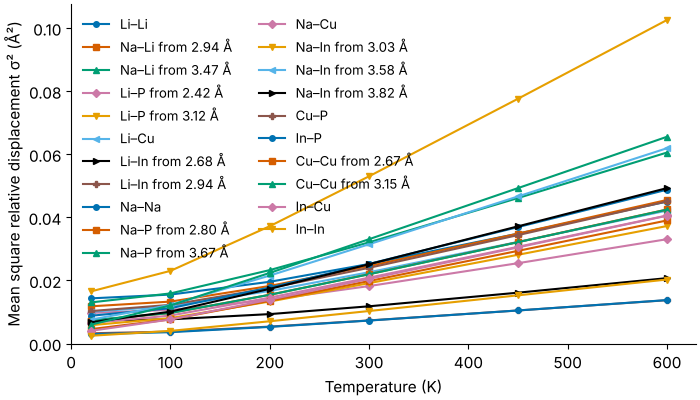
The mean σ² of each kind of near contact in F1. A stiff bond has a small value that rises slowly.

#### Pair distribution

Every pair within 13.5 Å adds a Gaussian of variance σ² at its distance. With ρᵢⱼ(r) the pairs of two elements per Å and per atom, each counted from both of its atoms, ρ the atoms per Å³ and w an element's weight, G(r) = Σ wᵢ·wⱼ·ρᵢⱼ(r)/(⟨w⟩²·r) − 4πr·ρ. Here ρ = 1/17.970. For X-rays w is taken as the atomic number, and for neutrons it is the natural element's scattering length in pymatgen's table. That length is negative for Li, whose pairs with the other elements give negative peaks. At 300 K, in 1/Å²:

| r (Å) | X-rays | neutrons |
| --- | --- | --- |
| 1.20 | −0.84 | −0.84 |
| 1.30 | −0.91 | −0.91 |
| 1.40 | −0.98 | −0.98 |
| 1.50 | −1.05 | −1.05 |
| 1.60 | −1.12 | −1.12 |
| 1.70 | −1.19 | −1.19 |
| 1.80 | −1.26 | −1.26 |
| 1.90 | −1.33 | −1.33 |
| 2.00 | −1.40 | −1.40 |
| 2.10 | −1.44 | −1.39 |
| 2.20 | −1.11 | −0.36 |
| 2.30 | −0.20 | 2.10 |
| 2.40 | −0.16 | 1.43 |
| 2.50 | 0.49 | −0.14 |
| 2.60 | 2.41 | 0.77 |
| 2.70 | 2.45 | 1.03 |
| 2.80 | 1.87 | 1.00 |
| 2.90 | 1.92 | 1.35 |
| 3.00 | 1.74 | 1.41 |
| 3.10 | 0.85 | 0.82 |
| 3.20 | 0.10 | 0.06 |
| 3.30 | −0.40 | −0.55 |
| 3.40 | −0.85 | −1.06 |
| 3.50 | −1.22 | −1.48 |
| 3.60 | −1.42 | −1.73 |
| 3.70 | −1.48 | −1.80 |
| 3.80 | −1.28 | −1.54 |
| 3.90 | −0.50 | −0.45 |
| 4.00 | 0.64 | 1.27 |
| 4.10 | 0.97 | 1.73 |
| 4.20 | 0.69 | 1.22 |
| 4.30 | 0.48 | 0.92 |
| 4.40 | 0.13 | 0.52 |
| 4.50 | −0.17 | 0.10 |
| 4.60 | 0.08 | 0.31 |
| 4.70 | 0.86 | 0.91 |
| 4.80 | 1.60 | 1.18 |
| 4.90 | 1.70 | 1.00 |
| 5.00 | 1.14 | 0.45 |
| 5.10 | 0.36 | −0.27 |
| 5.20 | −0.15 | −0.74 |
| 5.30 | −0.42 | −0.87 |
| 5.40 | −0.76 | −0.93 |
| 5.50 | −1.18 | −1.10 |
| 5.60 | −1.50 | −1.24 |
| 5.70 | −1.49 | −1.08 |
| 5.80 | −0.99 | −0.51 |
| 5.90 | −0.31 | 0.15 |
| 6.00 | 0.11 | 0.58 |
| 6.10 | 0.39 | 0.89 |
| 6.20 | 0.83 | 1.13 |
| 6.30 | 1.35 | 1.13 |
| 6.40 | 1.61 | 0.89 |
| 6.50 | 1.34 | 0.35 |
| 6.60 | 0.56 | −0.50 |
| 6.70 | −0.36 | −1.32 |
| 6.80 | −0.94 | −1.59 |
| 6.90 | −0.94 | −1.08 |
| 7.00 | −0.46 | −0.02 |
| 7.10 | 0.02 | 0.80 |
| 7.20 | −0.05 | 0.68 |
| 7.30 | −0.53 | −0.07 |
| 7.40 | −0.72 | −0.58 |
| 7.50 | −0.41 | −0.62 |
| 7.60 | 0.06 | −0.45 |
| 7.70 | 0.28 | −0.33 |
| 7.80 | 0.05 | −0.37 |
| 7.90 | −0.37 | −0.41 |
| 8.00 | −0.46 | −0.13 |

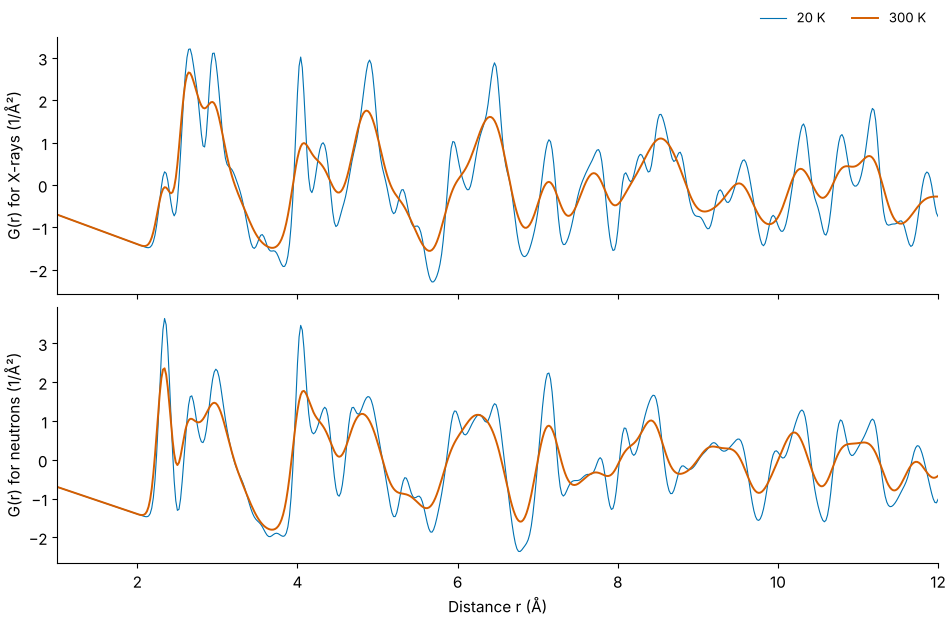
The reduced pair distribution function of F1 at 20 and 300 K, weighted for X-rays and for neutrons. The peaks' widths come from harmonic vibration alone, with no instrument's blur.

#### Kinetic energies and isotopes

An atom's kinetic energy K is half of its share of every mode's energy, and its mean force constant is its mass times its mean square angular frequency. K exceeds the classical 3kT/2 by an amount that, when hot, goes as the force constant over the mass, so among one element's sites the stiffest draws the heavy isotopes most. Modes too soft to count elsewhere are given their classical energy here. For a nominal isotope one unit heavier than the element's mean mass m, whether or not it has one, ln β = (K/kT − 3/2)/(m + 1), to first order in the mass. For the first site below at 300 K that is (46.629/25.852 − 1.5)/(6.94 + 1) = 38.25×10⁻³. Between two phases at equilibrium the difference of their 1000 ln β is the vibrational part of the fractionation, per thousand. In the heaviest elements the nucleus's size matters more.

| Element | Atoms | Nearest neighbour (Å) | K at 20 K (meV) | K at 300 K | K at 600 K | Force constant (N/m) | 1000 ln β at 300 K | At 600 K |
| --- | --- | --- | --- | --- | --- | --- | --- | --- |
| Li | 1 | 2.553 | 30.442 | 46.629 | 81.610 | 45 | 38.25 | 9.88 |
| Li | 1 | 2.594 | 23.215 | 43.706 | 80.081 | 28 | 24.01 | 6.15 |
| Li | 1 | 2.530 | 30.174 | 46.612 | 81.609 | 45 | 38.16 | 9.87 |
| Li | 1 | 2.553 | 31.839 | 47.443 | 82.056 | 50 | 42.21 | 10.96 |
| Li | 1 | 2.529 | 33.312 | 48.230 | 82.479 | 55 | 46.05 | 11.99 |
| Li | 1 | 2.417 | 33.966 | 48.557 | 82.654 | 57 | 47.64 | 12.42 |
| Li | 1 | 2.506 | 31.532 | 47.493 | 82.094 | 51 | 42.46 | 11.05 |
| Li | 1 | 2.677 | 22.405 | 43.161 | 79.791 | 25 | 21.35 | 5.44 |
| Na | 1 | 2.935 | 12.397 | 40.191 | 78.268 | 26 | 2.28 | 0.57 |
| Na | 1 | 2.915 | 14.642 | 40.743 | 78.549 | 36 | 3.17 | 0.80 |
| Na | 1 | 2.913 | 15.750 | 41.009 | 78.684 | 41 | 3.60 | 0.91 |
| Na | 1 | 2.834 | 14.339 | 40.685 | 78.519 | 35 | 3.07 | 0.78 |
| Na | 1 | 2.889 | 14.915 | 40.772 | 78.562 | 37 | 3.22 | 0.81 |
| Na | 1 | 2.947 | 14.722 | 40.743 | 78.548 | 36 | 3.17 | 0.80 |
| Na | 1 | 2.801 | 15.446 | 40.968 | 78.664 | 41 | 3.53 | 0.89 |
| Na | 1 | 2.847 | 16.226 | 41.134 | 78.747 | 44 | 3.80 | 0.96 |
| P | 1 | 2.361 | 23.780 | 43.888 | 80.174 | 130 | 6.18 | 1.58 |
| P | 1 | 2.362 | 23.332 | 43.753 | 80.103 | 126 | 6.02 | 1.54 |
| P | 1 | 2.569 | 21.196 | 42.946 | 79.684 | 105 | 5.04 | 1.29 |
| P | 1 | 2.326 | 21.952 | 43.355 | 79.903 | 116 | 5.54 | 1.42 |
| P | 1 | 2.340 | 23.869 | 43.939 | 80.199 | 131 | 6.24 | 1.60 |
| P | 1 | 2.265 | 25.573 | 44.800 | 80.656 | 154 | 7.29 | 1.88 |
| P | 1 | 2.320 | 22.650 | 43.431 | 79.935 | 118 | 5.63 | 1.44 |
| P | 1 | 2.318 | 23.904 | 44.083 | 80.281 | 135 | 6.42 | 1.65 |
| P | 1 | 2.505 | 21.701 | 43.119 | 79.774 | 110 | 5.25 | 1.34 |
| P | 1 | 2.345 | 23.771 | 43.867 | 80.160 | 129 | 6.16 | 1.58 |
| P | 1 | 2.463 | 21.796 | 43.028 | 79.721 | 107 | 5.14 | 1.31 |
| P | 1 | 2.328 | 23.358 | 43.676 | 80.062 | 124 | 5.93 | 1.52 |
| Cu | 1 | 2.265 | 13.299 | 40.786 | 78.579 | 104 | 1.20 | 0.31 |
| Cu | 1 | 2.362 | 11.177 | 40.057 | 78.202 | 65 | 0.77 | 0.19 |
| Cu | 1 | 2.371 | 11.346 | 40.080 | 78.214 | 67 | 0.78 | 0.20 |
| Cu | 1 | 2.326 | 12.584 | 40.427 | 78.393 | 85 | 0.99 | 0.25 |
| Cu | 1 | 2.340 | 9.309 | 39.734 | 78.039 | 49 | 0.57 | 0.14 |
| Cu | 1 | 2.361 | 10.044 | 39.874 | 78.111 | 56 | 0.66 | 0.17 |
| Cu | 1 | 2.381 | 11.944 | 40.314 | 78.335 | 79 | 0.92 | 0.23 |
| Cu | 1 | 2.318 | 12.944 | 40.576 | 78.470 | 93 | 1.08 | 0.27 |
| Cu | 1 | 2.345 | 10.958 | 40.012 | 78.180 | 63 | 0.74 | 0.19 |
| Cu | 1 | 2.328 | 13.420 | 40.551 | 78.453 | 91 | 1.06 | 0.27 |
| In | 1 | 2.589 | 10.192 | 39.906 | 78.127 | 104 | 0.38 | 0.10 |
| In | 1 | 2.569 | 11.006 | 40.128 | 78.241 | 125 | 0.45 | 0.11 |
| In | 1 | 2.719 | 9.727 | 39.779 | 78.060 | 92 | 0.33 | 0.08 |
| In | 1 | 2.650 | 8.962 | 39.668 | 78.005 | 82 | 0.30 | 0.08 |
| In | 1 | 2.650 | 10.239 | 39.884 | 78.114 | 102 | 0.37 | 0.09 |
| In | 1 | 2.539 | 10.706 | 39.955 | 78.149 | 108 | 0.39 | 0.10 |
| In | 1 | 2.575 | 11.497 | 40.231 | 78.293 | 135 | 0.49 | 0.12 |
| In | 1 | 2.594 | 9.909 | 39.829 | 78.086 | 97 | 0.35 | 0.09 |
| In | 1 | 2.652 | 9.494 | 39.712 | 78.027 | 86 | 0.31 | 0.08 |
| In | 1 | 2.660 | 9.121 | 39.675 | 78.009 | 83 | 0.30 | 0.08 |

### Limits

As a test, six supercells were drawn from the harmonic phonons' own distribution of displacements, with zero-point motion. This is the rms force that the harmonic constants miss in them, as a share of the whole, at the first of 100, 300 and 600 K where it passes 40%. The test's supercell is smaller than the phonons', and has harmonic constants of its own. A large share need not shift an element's mean frequency much.

| T (K) | All atoms of F1 | Li | Na | P | Cu | In |
| --- | --- | --- | --- | --- | --- | --- |
| 600 | 39% | 41% | 38% | 37% | 45% | 34% |

The motion is harmonic, so the peaks are symmetric. These values have no error bar of their own. For these phonons DFT's structure of F1 was relaxed afresh in the learned potential, which changed it by 0.1% in volume and up to 0.34 Å in an atom's place. The phonons are those of the result, which can differ from the search's structure too. For Cu in F1 45% of the rms force isn't harmonic at 600 K, so that element's motion is rough from there. No separate long-range electric term is added to the phonons, so the splitting of longitudinal from transverse optical modes is missing at Γ and rough near it. Neutrons are strongly absorbed by natural In, and that absorption is left out.

## Optical properties of Na4Li4In5Cu5P6 in polymorph F1

Values are for ordering F1-1 (Pm) alone. It stands for 100% of this polymorph's weight at 300 K, which includes any orderings that have no DFT of their own.

#### Set-up

The cell has 48 atoms, and these vectors in Å, which fix the axes x, y and z and all fractional coordinates: a₁ = (0.0000, -4.0138, 0.0000); a₂ = (-14.2940, 0.0000, 0.0023); a₃ = (0.2513, 0.0000, -15.0260). The ground state is that of r²SCAN+rVV10 in VASP, at 600 eV on an 8×3×3 mesh, with 380 valence electrons.

```
       N       E                     dE             d eps       ncg     rms          rms(c)
DAV:   1    -0.512407488058E+03   -0.51241E+03   -0.13659E+01 20952   0.392E+01    0.152E+01
DAV:   2    -0.511848658376E+03    0.55883E+00   -0.12991E+01 19752   0.421E+01    0.966E+00
DAV:   3    -0.511376580353E+03    0.47208E+00   -0.30583E+00 20968   0.231E+01    0.387E+00
DAV:   4    -0.511392192820E+03   -0.15612E-01   -0.70391E-01 21200   0.794E+00    0.338E+00
DAV:   5    -0.511416161381E+03   -0.23969E-01   -0.24269E-01 23272   0.335E+00    0.299E+00
DAV:   6    -0.511425183765E+03   -0.90224E-02   -0.13709E-01 20312   0.401E+00    0.138E+00
DAV:   7    -0.511423863241E+03    0.13205E-02   -0.45005E-02 20288   0.274E+00    0.788E-01
DAV:   8    -0.511421809181E+03    0.20541E-02   -0.19897E-02 20392   0.173E+00    0.432E-01
DAV:   9    -0.511422417883E+03   -0.60870E-03   -0.83074E-03 21480   0.509E-01    0.342E-01
DAV:  10    -0.511422416642E+03    0.12414E-05   -0.16964E-03 18168   0.359E-01    0.334E-01
DAV:  11    -0.511422174592E+03    0.24205E-03   -0.44504E-04 17696   0.212E-01    0.206E-01
DAV:  12    -0.511421847445E+03    0.32715E-03   -0.30791E-04 14192   0.243E-01    0.128E-01
DAV:  13    -0.511421856979E+03   -0.95348E-05   -0.16191E-04 14984   0.134E-01    0.111E-01
DAV:  14    -0.511421862954E+03   -0.59743E-05   -0.35049E-05  9952   0.684E-02
   1 F= -.51142186E+03 E0= -.51141508E+03  d E =-.135581E-01
```

Its density was then held while many empty bands were found on other meshes. ε₂ is the sum of the squared dipoles of all the vertical transitions at each energy, broadened by Gaussians of 0.2 eV, and ε₁ follows from it by the Kramers–Kronig relation. This treats electrons and holes as independent, so it has no excitons, no local fields and no transitions that need a phonon. These are the optical run's main settings.

```
ENCUT = 600
NBANDS = 434
ISMEAR = 0
SIGMA = 0.2
METAGGA = R2SCAN
LUSE_VDW = True
BPARAM = 11.95
CPARAM = 0.0093
ICHARG = 11
LOPTICS = True
OMEGAMAX = 120
NEDOS = 12001
CSHIFT = 0.01
```

#### Convergence

Bands cross the Fermi level, so there is no gap, and the free electrons screen light with a plasma energy ωp, which their velocities at the Fermi level set. The run has no spin. Magnetic order or a larger cell, which it doesn't allow, could open a gap. A run is complete up to its top band's lowest level, measured from the Fermi level, and VASP rounds the number of bands up to suit its processors.

On the 8×2×2 mesh VASP gives this tensor of ωp², in eV²:

```
 plasma frequency squared (from intraband transitions)
       0.000       0.000       0.000
       0.000       3.080       0.000
       0.000       0.000       0.000
```

On the 8×3×2 mesh VASP gives this tensor of ωp², in eV²:

```
 plasma frequency squared (from intraband transitions)
       0.278       0.000      -0.016
       0.000       3.236       0.000
      -0.016       0.000       0.021
```

On the 8×3×3 mesh VASP gives this tensor of ωp², in eV²:

```
 plasma frequency squared (from intraband transitions)
       0.311       0.000      -0.010
       0.000       3.243       0.000
      -0.010       0.000       0.035
```

| Mesh | Distinct points | Bands | Complete to (eV) | ωp² along x (eV²) | Along y | Along z |
| --- | --- | --- | --- | --- | --- | --- |
| 8×2×2 | 20 | 448 | 21.53 | 0.00 | 3.08 | 0.00 |
| 8×3×2 | 20 | 448 | 21.55 | 0.28 | 3.24 | 0.02 |
| 8×3×3 | 25 | 448 | 21.57 | 0.31 | 3.24 | 0.04 |

A metal's sums are rough, so the meshes are averaged. The free electrons add −ωp² / (ω (ω + iγ)) to the tensor, with an assumed damping γ of 0.1 eV. VASP's mean ωp² is 1.134 eV², whose root is 1.06 eV. That is rough, and its filling is smeared by 0.2 eV. The calculation of the carriers, which interpolates the bands to a far denser mesh, gave principal plasma energies of 0.157, 0.474 and 3.403 eV. Those are used from here on, along their own axes: 0.157 eV along (0.04, 0.00, 1.00), 0.474 eV along (1.00, 0.00, -0.04) and 3.403 eV along (0.00, 1.00, 0.00).

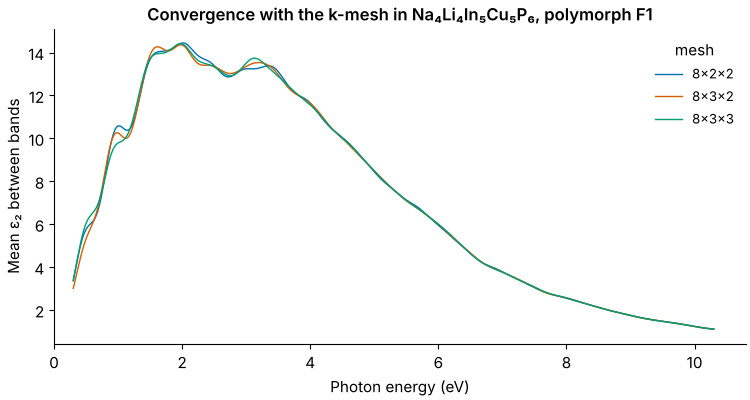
The mean ε₂ of transitions between bands on each k-mesh, as calculated, with no shift and no further smoothing.

#### The spectrum

 These are rows of VASP's imaginary part, every 0.1 eV and then every 0.5, on the 8×3×3 mesh, which has only the transitions between bands.

```
  frequency dependent IMAGINARY DIELECTRIC FUNCTION (independent particle, no local field effects) density-density
     E(ev)      X         Y         Z
    0.100000    0.855669    1.791551    0.371124
    0.200000    2.486512    2.793453    0.858983
    0.300000    5.325806    3.126995    1.680638
    0.400000    8.628728    3.134045    3.003077
    0.500000   10.572588    2.986970    4.564940
    0.600000   10.435192    3.204005    5.883269
    0.700000    9.793127    4.307441    7.058416
    0.800000   10.121478    6.002306    8.480054
    0.900000   10.882021    7.305930    9.802700
    1.000000   11.215484    7.652529   10.488418
    1.100000   11.695496    7.453389   10.744637
    1.200000   13.279990    7.270672   11.154371
    1.300000   15.558080    7.329721   12.250987
    1.400000   17.007671    7.746117   14.092173
    1.500000   16.863116    8.478888   15.807413
    1.600000   15.890842    9.302555   16.628432
    1.700000   15.276991    9.831458   16.813230
    1.800000   15.547585    9.894263   16.848521
    1.900000   16.338129    9.808801   16.841013
    2.000000   16.881262    9.709657   16.621742
    2.100000   16.937240    9.356215   16.121711
    2.200000   16.861388    8.840102   15.595735
    2.300000   16.778402    8.563934   15.305268
    2.400000   16.505688    8.620344   15.239341
    2.500000   16.140477    8.785678   15.071497
    2.600000   15.934506    8.912897   14.550621
    2.700000   15.824504    9.083136   13.954622
    2.800000   15.640878    9.507773   13.699869
    2.900000   15.450425   10.346050   13.725204
    3.000000   15.359232   11.522006   13.651644
    3.100000   15.209042   12.686967   13.280343
    3.200000   14.763315   13.478964   12.773524
    3.300000   14.025351   13.813190   12.453868
    3.400000   13.207291   13.817373   12.443745
    3.500000   12.554082   13.543703   12.580223
    3.600000   12.149742   13.036046   12.651206
    3.700000   11.864204   12.577326   12.536799
    3.800000   11.521840   12.445123   12.214923
    3.900000   11.100858   12.566956   11.767891
    4.000000   10.702461   12.633703   11.340332
    4.100000   10.321406   12.469491   11.004825
    4.200000    9.900889   12.164375   10.678188
    4.300000    9.518539   11.907286   10.258362
    4.400000    9.266168   11.780421    9.766261
    4.500000    9.130261   11.669622    9.277772
    4.600000    9.055794   11.380853    8.851260
    4.700000    8.969442   10.869434    8.530412
    4.800000    8.802198   10.274451    8.308660
    4.900000    8.563439    9.742171    8.102230
    5.000000    8.301347    9.311652    7.822130
    5.100000    8.025291    8.965416    7.484160
    5.200000    7.721932    8.692626    7.183308
    5.300000    7.390905    8.458598    6.955881
    5.400000    7.074121    8.203209    6.764709
    5.500000    6.841532    7.905674    6.585826
    5.600000    6.695194    7.582851    6.421081
    5.700000    6.541077    7.257174    6.271952
    5.800000    6.301463    6.963900    6.136570
    5.900000    5.997286    6.711650    6.001045
    6.000000    5.693850    6.432101    5.870301
    6.100000    5.413896    6.067009    5.769264
    6.200000    5.134863    5.656374    5.656515
    6.300000    4.848518    5.269415    5.460184
    6.400000    4.577770    4.924395    5.193007
    6.500000    4.349431    4.600251    4.924024
    6.600000    4.157936    4.292095    4.692584
    6.700000    3.969220    4.043018    4.506602
    6.800000    3.781540    3.896080    4.357201
    6.900000    3.619751    3.826422    4.214312
    7.000000    3.479385    3.764938    4.056255
    7.100000    3.342952    3.663894    3.892583
    7.200000    3.212550    3.511463    3.737150
    7.300000    3.093648    3.320191    3.593431
    7.400000    2.984176    3.122911    3.457547
    7.500000    2.881852    2.952643    3.309843
    7.600000    2.786737    2.817904    3.142725
    7.700000    2.704120    2.715339    2.983636
    7.800000    2.638512    2.645046    2.857032
    7.900000    2.576787    2.599141    2.752368
    8.000000    2.496464    2.555651    2.645542
    8.100000    2.394822    2.498529    2.530345
    8.200000    2.290065    2.431292    2.416516
    8.300000    2.197118    2.359803    2.311949
    8.400000    2.118629    2.277554    2.217814
    8.500000    2.054109    2.177343    2.131443
    8.600000    2.001244    2.064342    2.051170
    8.700000    1.951359    1.952724    1.977439
    8.800000    1.893181    1.856457    1.907982
    8.900000    1.824841    1.777179    1.839685
    9.000000    1.758707    1.704674    1.773366
    9.100000    1.703052    1.633974    1.709603
    9.200000    1.650384    1.568959    1.646311
    9.300000    1.594778    1.509663    1.589436
    9.400000    1.542342    1.451224    1.549861
    9.500000    1.497243    1.394880    1.522085
    9.600000    1.455766    1.347511    1.486890
    9.700000    1.414938    1.309335    1.434667
    9.800000    1.372215    1.271563    1.372286
    9.900000    1.321580    1.228529    1.311290
   10.000000    1.262693    1.181500    1.258123
   10.100000    1.207688    1.134506    1.212771
   10.200000    1.165263    1.097218    1.170913
   10.300000    1.130375    1.076791    1.129225
   10.500000    1.068164    1.055087    1.056996
   11.000000    0.916197    0.908374    0.937852
   11.500000    0.808168    0.768036    0.816252
   12.000000    0.702904    0.645013    0.715142
   12.500000    0.622539    0.562817    0.642656
   13.000000    0.563330    0.509256    0.577583
   13.500000    0.506405    0.478882    0.526882
   14.000000    0.445594    0.437341    0.451389
   14.500000    0.403501    0.391823    0.417383
   15.000000    0.376074    0.341247    0.380050
   15.500000    0.379729    0.345109    0.388742
   16.000000    0.354436    0.338670    0.369191
   16.500000    0.344466    0.352503    0.358727
   17.000000    0.368623    0.354067    0.367061
   17.500000    0.334892    0.353057    0.343343
   18.000000    0.329235    0.325437    0.343175
   18.500000    0.318667    0.314250    0.334977
   19.000000    0.301096    0.301904    0.328455
   19.500000    0.286700    0.283253    0.305715
   20.000000    0.285394    0.265073    0.291401
   20.500000    0.267811    0.245489    0.263144
   21.000000    0.257066    0.240734    0.248292
   21.500000    0.247532    0.225119    0.239282
```

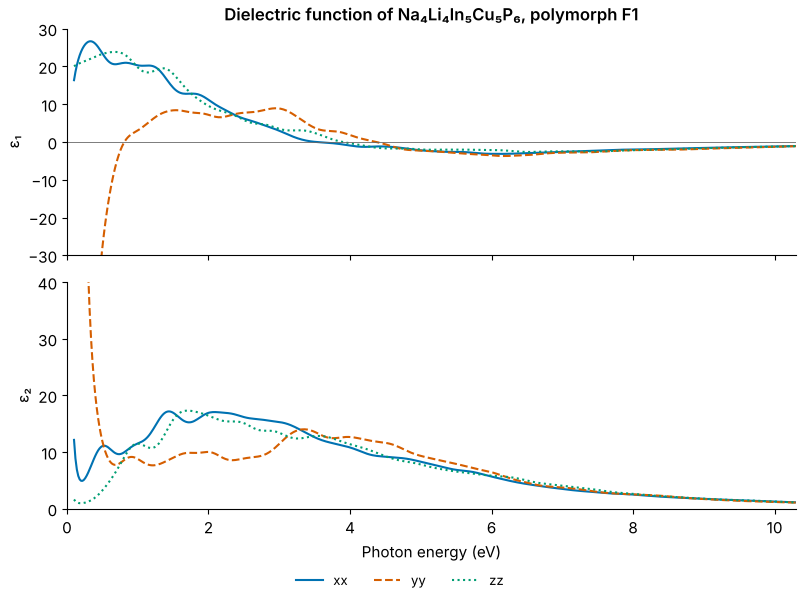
The real (top) and imaginary (bottom) diagonal parts of the dielectric tensor from independent transitions in r²SCAN+rVV10, with the free electrons' term. It is drawn from 0.1 eV, with the scales cut.

The table gives the tensor that results, in the axes above, each value as a mean over 0.02 eV. The complex index is n + ik = √ε, the absorption coefficient is α = 4πk/λ, and the reflectance face on is |(√ε − 1)/(√ε + 1)|². In the table n, k and α are those of the mean of the tensor's diagonal, and R is the mean over its three principal polarisations.

| Energy (eV) | ε₁ xx | ε₁ yy | ε₁ zz | ε₂ xx | ε₂ yy | ε₂ zz | n | k | α (1/µm) | R (%) |
| --- | --- | --- | --- | --- | --- | --- | --- | --- | --- | --- |
| 0.2 | 23.92 | -213.80 | 21.01 | 4.92 | 118.31 | 0.97 | 2.606 | 7.943 | 16.10 | 59.8 |
| 0.3 | 26.51 | -98.72 | 21.75 | 6.38 | 41.56 | 1.25 | 1.826 | 4.489 | 13.65 | 60.3 |
| 0.4 | 26.02 | -51.55 | 22.57 | 9.32 | 20.14 | 1.99 | 2.185 | 2.399 | 9.73 | 60.1 |
| 0.5 | 23.46 | -28.04 | 23.29 | 11.06 | 11.94 | 3.22 | 2.913 | 1.500 | 7.60 | 58.8 |
| 0.6 | 21.13 | -14.22 | 23.72 | 10.66 | 8.48 | 4.82 | 3.404 | 1.173 | 7.13 | 55.6 |
| 0.7 | 20.59 | -5.43 | 23.82 | 9.72 | 7.76 | 6.71 | 3.761 | 1.072 | 7.60 | 48.5 |
| 0.8 | 20.94 | -0.38 | 23.30 | 9.89 | 8.51 | 8.89 | 3.990 | 1.140 | 9.24 | 43.2 |
| 0.9 | 20.79 | 1.89 | 21.77 | 10.82 | 9.14 | 10.79 | 4.052 | 1.265 | 11.54 | 42.2 |
| 1.0 | 20.29 | 3.05 | 19.76 | 11.51 | 8.79 | 11.49 | 4.014 | 1.320 | 13.38 | 41.2 |
| 1.1 | 20.19 | 4.37 | 18.52 | 12.19 | 8.03 | 11.07 | 4.007 | 1.302 | 14.51 | 40.1 |
| 1.2 | 20.15 | 5.88 | 18.60 | 13.66 | 7.66 | 10.72 | 4.074 | 1.311 | 15.94 | 40.0 |
| 1.3 | 19.09 | 7.18 | 19.31 | 15.70 | 7.85 | 11.53 | 4.145 | 1.411 | 18.59 | 40.9 |
| 1.4 | 16.80 | 8.00 | 19.37 | 17.05 | 8.38 | 13.55 | 4.145 | 1.567 | 22.24 | 41.9 |
| 1.5 | 14.40 | 8.38 | 18.07 | 16.95 | 9.00 | 15.70 | 4.066 | 1.707 | 25.96 | 42.4 |
| 1.6 | 13.02 | 8.34 | 15.93 | 15.97 | 9.57 | 16.97 | 3.955 | 1.791 | 29.05 | 42.4 |
| 1.7 | 12.75 | 8.01 | 13.83 | 15.28 | 9.86 | 17.31 | 3.859 | 1.833 | 31.59 | 42.2 |
| 1.8 | 12.78 | 7.74 | 12.11 | 15.49 | 9.85 | 17.17 | 3.791 | 1.869 | 34.10 | 42.2 |
| 1.9 | 12.29 | 7.59 | 10.72 | 16.29 | 9.92 | 16.85 | 3.728 | 1.925 | 37.06 | 42.3 |
| 2.0 | 11.15 | 7.18 | 9.56 | 16.92 | 10.02 | 16.41 | 3.639 | 1.986 | 40.25 | 42.3 |
| 2.1 | 9.89 | 6.65 | 8.69 | 17.06 | 9.68 | 15.90 | 3.530 | 2.013 | 42.85 | 42.0 |
| 2.2 | 8.83 | 6.58 | 8.09 | 16.97 | 9.00 | 15.52 | 3.445 | 2.008 | 44.76 | 41.4 |
| 2.3 | 7.84 | 7.02 | 7.54 | 16.84 | 8.59 | 15.40 | 3.390 | 2.007 | 46.78 | 41.2 |
| 2.4 | 6.90 | 7.48 | 6.78 | 16.56 | 8.63 | 15.38 | 3.340 | 2.025 | 49.25 | 41.3 |
| 2.5 | 6.18 | 7.73 | 5.82 | 16.18 | 8.87 | 15.11 | 3.278 | 2.042 | 51.74 | 41.4 |
| 2.6 | 5.62 | 7.86 | 5.09 | 15.93 | 9.05 | 14.48 | 3.220 | 2.043 | 53.84 | 41.3 |
| 2.7 | 5.01 | 8.10 | 4.81 | 15.80 | 9.21 | 13.92 | 3.183 | 2.039 | 55.79 | 41.2 |
| 2.8 | 4.34 | 8.51 | 4.62 | 15.65 | 9.58 | 13.77 | 3.167 | 2.052 | 58.23 | 41.5 |
| 2.9 | 3.68 | 8.86 | 4.11 | 15.47 | 10.34 | 13.73 | 3.151 | 2.092 | 61.48 | 42.1 |
| 3.0 | 2.97 | 8.86 | 3.47 | 15.30 | 11.44 | 13.41 | 3.116 | 2.147 | 65.29 | 42.8 |
| 3.1 | 2.16 | 8.32 | 3.10 | 15.03 | 12.61 | 12.86 | 3.063 | 2.204 | 69.24 | 43.2 |
| 3.2 | 1.37 | 7.30 | 3.06 | 14.55 | 13.52 | 12.46 | 2.998 | 2.253 | 73.07 | 43.5 |
| 3.3 | 0.73 | 6.04 | 3.09 | 13.91 | 13.97 | 12.42 | 2.926 | 2.296 | 76.78 | 43.8 |
| 3.4 | 0.30 | 4.79 | 2.89 | 13.24 | 13.97 | 12.63 | 2.846 | 2.332 | 80.38 | 44.1 |
| 3.5 | 0.04 | 3.74 | 2.39 | 12.61 | 13.57 | 12.82 | 2.759 | 2.356 | 83.58 | 44.2 |
| 3.6 | -0.11 | 3.13 | 1.72 | 12.11 | 12.95 | 12.83 | 2.675 | 2.361 | 86.15 | 44.2 |
| 3.7 | -0.24 | 2.93 | 1.02 | 11.74 | 12.52 | 12.62 | 2.607 | 2.357 | 88.41 | 44.1 |
| 3.8 | -0.42 | 2.80 | 0.42 | 11.44 | 12.47 | 12.22 | 2.551 | 2.361 | 90.93 | 44.2 |
| 3.9 | -0.66 | 2.43 | -0.01 | 11.15 | 12.62 | 11.78 | 2.495 | 2.375 | 93.87 | 44.4 |
| 4.0 | -0.94 | 1.82 | -0.34 | 10.81 | 12.66 | 11.38 | 2.429 | 2.392 | 96.96 | 44.7 |
| 4.1 | -1.19 | 1.21 | -0.67 | 10.38 | 12.49 | 11.04 | 2.354 | 2.400 | 99.73 | 44.9 |
| 4.2 | -1.30 | 0.70 | -1.01 | 9.88 | 12.23 | 10.67 | 2.281 | 2.395 | 101.97 | 44.9 |
| 4.3 | -1.25 | 0.28 | -1.33 | 9.50 | 11.99 | 10.24 | 2.218 | 2.384 | 103.89 | 44.9 |
| 4.4 | -1.18 | -0.13 | -1.57 | 9.29 | 11.80 | 9.76 | 2.164 | 2.375 | 105.94 | 44.8 |
| 4.5 | -1.21 | -0.62 | -1.70 | 9.18 | 11.63 | 9.27 | 2.112 | 2.374 | 108.29 | 45.0 |
| 4.6 | -1.33 | -1.21 | -1.73 | 9.08 | 11.34 | 8.85 | 2.054 | 2.375 | 110.74 | 45.1 |
| 4.7 | -1.51 | -1.74 | -1.72 | 8.98 | 10.83 | 8.53 | 1.992 | 2.371 | 112.96 | 45.3 |
| 4.8 | -1.75 | -2.06 | -1.74 | 8.83 | 10.24 | 8.30 | 1.931 | 2.362 | 114.92 | 45.4 |
| 4.9 | -2.01 | -2.20 | -1.85 | 8.59 | 9.72 | 8.09 | 1.872 | 2.350 | 116.71 | 45.6 |
| 5.0 | -2.21 | -2.27 | -1.98 | 8.29 | 9.33 | 7.81 | 1.815 | 2.335 | 118.31 | 45.7 |
| 5.1 | -2.36 | -2.37 | -2.05 | 7.98 | 9.02 | 7.48 | 1.762 | 2.316 | 119.69 | 45.7 |
| 5.2 | -2.47 | -2.48 | -2.05 | 7.69 | 8.74 | 7.19 | 1.714 | 2.296 | 121.01 | 45.7 |
| 5.3 | -2.57 | -2.62 | -2.04 | 7.40 | 8.47 | 6.96 | 1.670 | 2.280 | 122.45 | 45.8 |
| 5.4 | -2.63 | -2.78 | -2.04 | 7.10 | 8.20 | 6.75 | 1.624 | 2.262 | 123.82 | 45.8 |
| 5.5 | -2.63 | -2.92 | -2.02 | 6.86 | 7.91 | 6.56 | 1.584 | 2.244 | 125.09 | 45.8 |
| 5.6 | -2.66 | -3.07 | -2.03 | 6.71 | 7.62 | 6.40 | 1.548 | 2.232 | 126.69 | 45.9 |
| 5.7 | -2.80 | -3.19 | -2.05 | 6.57 | 7.31 | 6.25 | 1.507 | 2.225 | 128.57 | 46.3 |
| 5.8 | -2.97 | -3.29 | -2.08 | 6.32 | 7.00 | 6.10 | 1.460 | 2.216 | 130.29 | 46.6 |
| 5.9 | -3.10 | -3.39 | -2.09 | 6.00 | 6.74 | 5.95 | 1.413 | 2.204 | 131.79 | 47.0 |
| 6.0 | -3.14 | -3.54 | -2.12 | 5.68 | 6.44 | 5.83 | 1.366 | 2.191 | 133.23 | 47.4 |
| 6.1 | -3.15 | -3.69 | -2.17 | 5.38 | 6.05 | 5.74 | 1.316 | 2.175 | 134.50 | 47.8 |
| 6.2 | -3.14 | -3.72 | -2.27 | 5.09 | 5.61 | 5.65 | 1.264 | 2.155 | 135.42 | 48.3 |
| 6.3 | -3.10 | -3.65 | -2.43 | 4.81 | 5.22 | 5.50 | 1.215 | 2.130 | 136.01 | 48.6 |
| 6.4 | -3.03 | -3.56 | -2.57 | 4.56 | 4.90 | 5.27 | 1.168 | 2.102 | 136.35 | 48.9 |
| 6.5 | -2.96 | -3.47 | -2.64 | 4.35 | 4.60 | 4.98 | 1.122 | 2.070 | 136.34 | 49.0 |
| 6.6 | -2.89 | -3.34 | -2.63 | 4.16 | 4.31 | 4.71 | 1.081 | 2.031 | 135.84 | 48.9 |
| 6.7 | -2.83 | -3.17 | -2.56 | 3.98 | 4.07 | 4.50 | 1.051 | 1.989 | 135.09 | 48.6 |
| 6.8 | -2.76 | -2.99 | -2.51 | 3.80 | 3.93 | 4.35 | 1.031 | 1.954 | 134.66 | 48.2 |
| 6.9 | -2.69 | -2.88 | -2.50 | 3.65 | 3.85 | 4.22 | 1.012 | 1.928 | 134.84 | 48.0 |
| 7.0 | -2.63 | -2.84 | -2.50 | 3.49 | 3.76 | 4.07 | 0.989 | 1.907 | 135.30 | 48.0 |
| 7.1 | -2.56 | -2.81 | -2.50 | 3.34 | 3.64 | 3.91 | 0.963 | 1.885 | 135.65 | 48.1 |
| 7.2 | -2.48 | -2.80 | -2.48 | 3.20 | 3.50 | 3.76 | 0.937 | 1.862 | 135.87 | 48.1 |
| 7.3 | -2.40 | -2.78 | -2.47 | 3.09 | 3.33 | 3.62 | 0.910 | 1.839 | 136.03 | 48.2 |
| 7.4 | -2.33 | -2.73 | -2.47 | 2.99 | 3.14 | 3.48 | 0.883 | 1.814 | 136.07 | 48.4 |
| 7.5 | -2.27 | -2.63 | -2.48 | 2.88 | 2.97 | 3.32 | 0.855 | 1.787 | 135.83 | 48.5 |
| 7.6 | -2.20 | -2.52 | -2.46 | 2.77 | 2.83 | 3.13 | 0.829 | 1.755 | 135.20 | 48.4 |
| 7.7 | -2.12 | -2.41 | -2.39 | 2.69 | 2.72 | 2.96 | 0.811 | 1.721 | 134.34 | 48.0 |
| 7.8 | -2.06 | -2.31 | -2.30 | 2.64 | 2.65 | 2.83 | 0.799 | 1.692 | 133.73 | 47.6 |
| 7.9 | -2.03 | -2.22 | -2.23 | 2.58 | 2.59 | 2.73 | 0.789 | 1.669 | 133.64 | 47.3 |
| 8.0 | -2.02 | -2.17 | -2.19 | 2.50 | 2.55 | 2.63 | 0.775 | 1.651 | 133.86 | 47.2 |
| 8.1 | -1.99 | -2.13 | -2.15 | 2.40 | 2.50 | 2.52 | 0.758 | 1.633 | 134.04 | 47.3 |
| 8.2 | -1.95 | -2.11 | -2.09 | 2.30 | 2.44 | 2.41 | 0.739 | 1.612 | 134.01 | 47.4 |
| 8.3 | -1.90 | -2.10 | -2.03 | 2.21 | 2.37 | 2.31 | 0.721 | 1.591 | 133.85 | 47.5 |
| 8.4 | -1.85 | -2.09 | -1.97 | 2.13 | 2.28 | 2.22 | 0.703 | 1.570 | 133.64 | 47.5 |
| 8.5 | -1.79 | -2.08 | -1.91 | 2.05 | 2.18 | 2.14 | 0.686 | 1.548 | 133.37 | 47.6 |
| 8.6 | -1.73 | -2.05 | -1.86 | 1.99 | 2.06 | 2.06 | 0.668 | 1.525 | 132.94 | 47.6 |
| 8.7 | -1.68 | -2.00 | -1.81 | 1.94 | 1.95 | 1.98 | 0.653 | 1.501 | 132.39 | 47.6 |
| 8.8 | -1.65 | -1.93 | -1.76 | 1.89 | 1.86 | 1.91 | 0.638 | 1.479 | 131.88 | 47.6 |
| 8.9 | -1.62 | -1.87 | -1.71 | 1.83 | 1.78 | 1.85 | 0.624 | 1.457 | 131.42 | 47.6 |
| 9.0 | -1.58 | -1.81 | -1.66 | 1.76 | 1.71 | 1.77 | 0.609 | 1.434 | 130.82 | 47.6 |
| 9.1 | -1.54 | -1.75 | -1.61 | 1.69 | 1.64 | 1.70 | 0.595 | 1.410 | 130.02 | 47.5 |
| 9.2 | -1.49 | -1.69 | -1.55 | 1.64 | 1.57 | 1.64 | 0.584 | 1.385 | 129.16 | 47.3 |
| 9.3 | -1.44 | -1.64 | -1.49 | 1.59 | 1.51 | 1.59 | 0.574 | 1.361 | 128.33 | 47.0 |
| 9.4 | -1.40 | -1.58 | -1.44 | 1.55 | 1.45 | 1.55 | 0.566 | 1.339 | 127.59 | 46.7 |
| 9.5 | -1.36 | -1.52 | -1.40 | 1.51 | 1.40 | 1.52 | 0.558 | 1.319 | 126.99 | 46.4 |
| 9.6 | -1.33 | -1.46 | -1.37 | 1.46 | 1.35 | 1.48 | 0.550 | 1.301 | 126.55 | 46.3 |
| 9.7 | -1.31 | -1.41 | -1.35 | 1.41 | 1.31 | 1.44 | 0.541 | 1.283 | 126.18 | 46.3 |
| 9.8 | -1.28 | -1.36 | -1.33 | 1.37 | 1.27 | 1.38 | 0.529 | 1.266 | 125.74 | 46.3 |
| 9.9 | -1.24 | -1.32 | -1.29 | 1.31 | 1.23 | 1.31 | 0.516 | 1.246 | 125.05 | 46.5 |
| 10.0 | -1.21 | -1.28 | -1.24 | 1.26 | 1.18 | 1.25 | 0.503 | 1.224 | 124.05 | 46.5 |
| 10.1 | -1.17 | -1.23 | -1.19 | 1.21 | 1.14 | 1.20 | 0.493 | 1.200 | 122.81 | 46.3 |
| 10.2 | -1.12 | -1.17 | -1.14 | 1.17 | 1.10 | 1.16 | 0.486 | 1.175 | 121.48 | 45.9 |
| 10.5 | -1.00 | -1.02 | -0.99 | 1.07 | 1.05 | 1.06 | 0.477 | 1.111 | 118.25 | 44.1 |
| 11.0 | -0.83 | -0.93 | -0.83 | 0.92 | 0.91 | 0.95 | 0.450 | 1.032 | 115.05 | 43.2 |
| 11.5 | -0.69 | -0.75 | -0.69 | 0.80 | 0.77 | 0.81 | 0.421 | 0.943 | 109.86 | 42.1 |
| 12.0 | -0.53 | -0.60 | -0.54 | 0.70 | 0.65 | 0.72 | 0.405 | 0.849 | 103.32 | 40.0 |
| 12.5 | -0.41 | -0.45 | -0.41 | 0.62 | 0.56 | 0.64 | 0.399 | 0.765 | 96.88 | 37.3 |
| 13.0 | -0.30 | -0.31 | -0.30 | 0.56 | 0.51 | 0.57 | 0.403 | 0.682 | 89.88 | 33.8 |
| 13.5 | -0.21 | -0.20 | -0.21 | 0.51 | 0.47 | 0.53 | 0.411 | 0.613 | 83.86 | 30.6 |
| 14.0 | -0.12 | -0.13 | -0.12 | 0.45 | 0.44 | 0.45 | 0.413 | 0.540 | 76.66 | 27.8 |
| 14.5 | -0.03 | -0.05 | -0.02 | 0.40 | 0.39 | 0.42 | 0.432 | 0.467 | 68.68 | 23.9 |
| 15.0 | 0.07 | 0.05 | 0.07 | 0.38 | 0.34 | 0.38 | 0.465 | 0.394 | 59.90 | 19.2 |
| 15.5 | 0.14 | 0.14 | 0.15 | 0.38 | 0.35 | 0.39 | 0.521 | 0.356 | 56.00 | 14.6 |
| 16.0 | 0.18 | 0.21 | 0.19 | 0.35 | 0.34 | 0.37 | 0.547 | 0.324 | 52.57 | 12.4 |
| 16.5 | 0.26 | 0.26 | 0.25 | 0.35 | 0.35 | 0.36 | 0.589 | 0.300 | 50.14 | 9.9 |
| 17.0 | 0.28 | 0.29 | 0.29 | 0.37 | 0.35 | 0.37 | 0.610 | 0.297 | 51.09 | 9.0 |
| 17.5 | 0.31 | 0.31 | 0.31 | 0.33 | 0.35 | 0.34 | 0.620 | 0.277 | 49.14 | 8.2 |
| 18.0 | 0.34 | 0.33 | 0.35 | 0.33 | 0.33 | 0.34 | 0.638 | 0.261 | 47.54 | 7.2 |
| 18.5 | 0.37 | 0.35 | 0.37 | 0.32 | 0.31 | 0.34 | 0.651 | 0.248 | 46.42 | 6.6 |
| 19.0 | 0.39 | 0.37 | 0.38 | 0.30 | 0.30 | 0.33 | 0.659 | 0.236 | 45.50 | 6.1 |
| 19.5 | 0.42 | 0.40 | 0.40 | 0.29 | 0.28 | 0.30 | 0.670 | 0.217 | 42.84 | 5.5 |
| 20.0 | 0.44 | 0.41 | 0.41 | 0.29 | 0.26 | 0.29 | 0.681 | 0.206 | 41.84 | 5.0 |
| 20.5 | 0.45 | 0.44 | 0.43 | 0.27 | 0.24 | 0.26 | 0.689 | 0.187 | 38.84 | 4.6 |
| 21.0 | 0.47 | 0.47 | 0.46 | 0.26 | 0.24 | 0.25 | 0.704 | 0.177 | 37.71 | 4.1 |
| 21.5 | 0.48 | 0.48 | 0.48 | 0.25 | 0.23 | 0.24 | 0.712 | 0.167 | 36.30 | 3.7 |

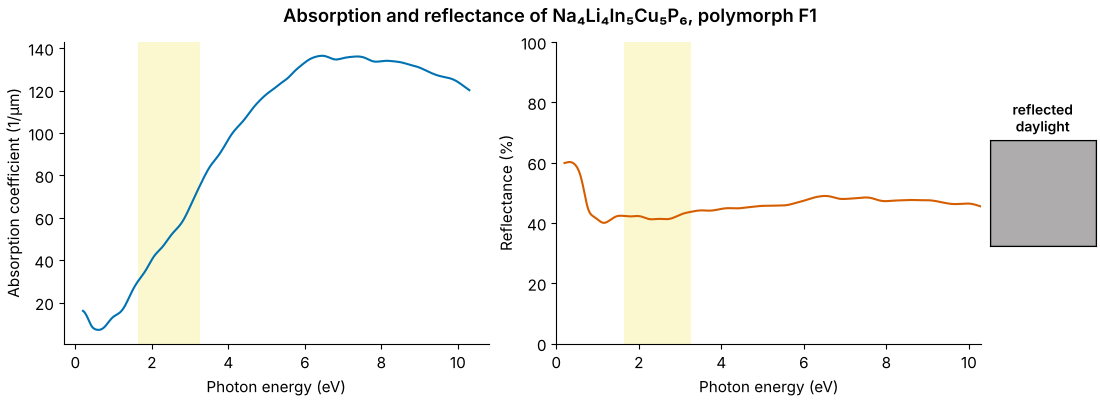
The absorption coefficient of the mean permittivity (left), and the reflectance face on as a mean over polarisations, smoothed by 0.05 eV (middle). Yellow marks the visible range. The square is the colour of reflected daylight.

Reflected daylight has the CIELAB coordinates L* 71, a* 1, b* 0, which is light grey.

These are the most prominent peaks of the mean ε₂ between bands below 10 eV, after smoothing by 0.1 eV.

| Energy (eV) | ε₂ |
| --- | --- |
| 1.96 | 14.28 |

#### Energy loss and films

A fast electron loses energy in proportion to −Im(1/ε), which peaks at a plasmon, where ε₁ passes through zero. A peak at which ε₁ stays far from zero comes from transitions between bands, and the main plasmon can lie above the range shown. Local fields, which are left out, move such peaks.

A free-standing film of thickness d passes the share |(1 − r²) e^(iδ) / (1 − r² e^(2iδ))|² of the light, with r = (√ε − 1)/(√ε + 1) and δ = 2π √ε d/λ. The table gives it in %, for the mean permittivity.

| Wavelength (nm) | 5 nm | 20 nm | 50 nm |
| --- | --- | --- | --- |
| 193 | 47.8 | 6.9 | 0.1 |
| 248 | 41.2 | 6.8 | 0.2 |
| 355 | 40.3 | 8.9 | 0.8 |
| 405 | 42.9 | 10.7 | 1.7 |
| 486 | 48.4 | 13.8 | 3.4 |
| 589 | 51.7 | 15.6 | 4.9 |
| 656 | 54.1 | 17.0 | 6.0 |
| 1064 | 72.8 | 31.9 | 13.3 |
| 1550 | 82.5 | 46.7 | 20.8 |
| 2500 | 89.7 | 66.5 | 40.5 |

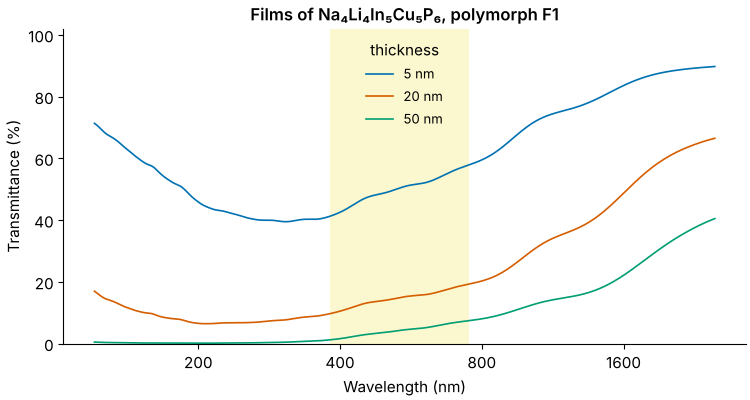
The transmittance of free-standing films of fine grains. Yellow marks the visible range.

#### Error bars

Each value was found again on each mesh alone. Its error bar is their standard deviation. The meshes are close to each other, and all have the same count along a₁, so that covers only part of the sampling's error, and not the smearing, the functional or the assumed damping. Every mesh has the carriers' plasma energies, whose own error is left out.

|  | Value | 8×2×2 | 8×3×2 | 8×3×3 | ± |
| --- | --- | --- | --- | --- | --- |
| Plasma edge along y, where ε₁ first rises through zero (eV) | 0.81 | 0.81 | 0.81 | 0.81 | 0.00 |
| Reflectance at 193 nm (%) | 48.9 | 48.8 | 48.8 | 49.1 | 0.1 |
| Reflectance at 450 nm (%) | 41.3 | 41.3 | 41.5 | 41.3 | 0.1 |
| Reflectance at 589 nm (%) | 42.0 | 42.2 | 41.8 | 41.9 | 0.2 |
| Reflectance at 1550 nm (%) | 43.2 | 43.3 | 43.4 | 42.8 | 0.4 |

#### Limits

n, k, α, the loss function and the films use the plain mean of ε, which is rough wherever ε₁ has unlike signs along the axes.



Further known sources of error: the limited number of empty bands.
